# Simulated properties of Na2Li2TiSiF12, polymorph F2

The nominal charges in Na2Li2TiSiF12 are Na +1, Li +1, Ti +4, Si +4 and F -1. A structure search gave the polymorphs and their orderings their names. “The learned potential” is the interatomic potential of that search. Our DFT code, like VASP, is a plane-wave DFT code. These logs supplement a report on the compound, whose other calculations supply the inputs that aren't derived here.

S19, one ordering of polymorph F2, as relaxed in r²SCAN+rVV10 with no U, in fractional coordinates:
C2; a 14.948, b 8.636, c 10.715, α 90.0, β 117.7, γ 90.0
Na 4c 0.920 0.917 0.253
Na 4c 0.087 0.418 0.252
Na 4c 0.254 0.416 0.747
Li 4c 0.170 0.754 0.500
Li 4c 0.837 0.587 0.000
Li 2a 0.000 0.076 0.000
Li 2b 0.000 0.242 0.500
Ti 4c 0.833 0.250 0.000
Ti 2b 0.000 0.583 0.500
Si 4c 0.666 0.584 0.499
Si 2a 0.000 0.750 0.000
F 4c 0.767 0.242 0.110
F 4c 0.926 0.100 0.110
F 4c 0.918 0.408 0.109
F 4c 0.752 0.411 0.887
F 4c 0.898 0.234 0.887
F 4c 0.238 0.602 0.888
F 4c 0.726 0.591 0.397
F 4c 0.082 0.220 0.397
F 4c 0.590 0.440 0.396
F 4c 0.746 0.442 0.600
F 4c 0.606 0.585 0.600
F 4c 0.748 0.722 0.601
F 4c 0.940 0.747 0.102
F 4c 0.083 0.612 0.102
F 4c 0.078 0.892 0.102
F 4c 0.065 0.598 0.388
F 4c 0.905 0.731 0.389
F 4c 0.918 0.422 0.389
Na has 6 F at 2.24–2.33 Å; Li has 6 F at 1.97–2.01 Å; Ti has 6 F at 1.86–1.87 Å; Si has 6 F at 1.69–1.70 Å.
By those neighbours, no two Na share an anion; no two Li share an anion; no two Ti share an anion; no two Si share an anion. All the bonds between cations and anions together form a three-dimensional network.

A calculation below may use another cell or other axes, or relax the structure again.

## Charges and bonding of Na2Li2TiSiF12 in polymorph F2

Values are for ordering S19 (C2) alone. It stands for 98% of this polymorph's weight at 300 K, which includes any orderings that have no DFT of their own.

Bader's analysis divides space at the surfaces across which the electron density has no gradient, so that each nucleus has a basin. The basins were found in the density of all electrons, rebuilt from the projector-augmented waves, with the weights of Yu and Trinkle in critic2. The smooth valence density was then added up in them, since a grid can't resolve the cusps at the nuclei.

The cell has 54 atoms, and these vectors in Å, which fix the axes x, y and z and all fractional coordinates: a₁ = (7.4739, -4.3179, 0.0010); a₂ = (7.4739, 4.3179, 0.0010); a₃ = (2.4895, -4.3179, 9.4865). The density is that of r²SCAN+rVV10 in VASP at 600 eV, on a 4×3×3 mesh of k-points, and is tabulated on a grid of 144×144×180 points.

```
       N       E                     dE             d eps       ncg     rms          rms(c)
DAV:   1    -0.403300599880E+03   -0.40330E+03   -0.83184E+00 14352   0.200E+01    0.598E+00
DAV:   2    -0.402605033605E+03    0.69557E+00   -0.15406E+00 15128   0.132E+01    0.331E+00
DAV:   3    -0.402587360938E+03    0.17673E-01   -0.19298E-01 15896   0.429E+00    0.209E+00
DAV:   4    -0.402589230171E+03   -0.18692E-02   -0.64822E-02 16408   0.163E+00    0.346E-01
DAV:   5    -0.402586669544E+03    0.25606E-02   -0.10545E-02 13464   0.994E-01    0.118E-01
DAV:   6    -0.402586971450E+03   -0.30191E-03   -0.44763E-03 16432   0.312E-01    0.630E-02
DAV:   7    -0.402586901913E+03    0.69537E-04   -0.31746E-04 12656   0.185E-01    0.244E-02
DAV:   8    -0.402586825251E+03    0.76662E-04   -0.11805E-04  9968   0.713E-02    0.142E-02
DAV:   9    -0.402586805097E+03    0.20153E-04   -0.24823E-05  6466   0.551E-02    0.530E-03
DAV:  10    -0.402586807558E+03   -0.24602E-05   -0.89689E-06  6040   0.312E-02
   1 F= -.40258681E+03 E0= -.40258681E+03  d E =-.401174E-42
```

This is critic2's table, with the atoms in order of atomic number. Volumes are in bohr³, each of 0.14818 Å³. The last column has the valence electrons in each basin, and the columns cp, ncp and mult, which label the sites, aren't used. Nor are Pop and Lap, the sums of the whole density and its Laplacian, which the cusps spoil.

```
* Integrated atomic properties
# Integrable properties 1 to 4
# Id   cp   ncp   Name  Z   mult     Volume            Pop             Lap          electrons
  1    1    1      Li   3   --   1.94781777E+01  2.08531595E+00 -5.96618987E+00  2.08396604E+00
  2    2    2      Li   3   --   1.89681892E+01  2.08741252E+00  1.23882446E+01  2.08608211E+00
  3    3    1      Li   3   --   1.94843395E+01  2.08535567E+00 -3.67769559E+00  2.08400493E+00
  4    4    3      Li   3   --   1.89110947E+01  2.08772222E+00  2.54150828E+01  2.08604856E+00
  5    5    4      Li   3   --   1.95392143E+01  2.08520042E+00 -4.67099763E+00  2.08392933E+00
  6    6    2      Li   3   --   1.89619613E+01  2.08737156E+00  5.95748914E+00  2.08604105E+00
  7    7    5      F    9   --   9.83531885E+01  9.72881064E+00 -4.50102615E+00  7.72045151E+00
  8    8    6      F    9   --   9.85387971E+01  9.77435880E+00 -8.82411197E+00  7.72450638E+00
  9    9    7      F    9   --   9.83756429E+01  9.70437813E+00  2.20900763E+00  7.72290623E+00
  10   10   8      F    9   --   9.98294917E+01  9.70666472E+00 -1.17174443E+00  7.72540885E+00
  11   11   9      F    9   --   9.94246801E+01  9.72532949E+00 -1.21618028E+01  7.72739916E+00
  12   12   10     F    9   --   9.91956513E+01  9.72240509E+00 -9.37061484E+00  7.72565908E+00
  13   13   11     F    9   --   9.59322559E+01  9.84991436E+00  1.78019660E+00  7.86140825E+00
  14   14   12     F    9   --   9.67484806E+01  9.83758535E+00  1.50636437E+00  7.86364806E+00
  15   15   13     F    9   --   9.65516566E+01  9.86188088E+00  6.50618818E-01  7.86165973E+00
  16   16   14     F    9   --   9.54183347E+01  9.89277944E+00 -5.73005714E-01  7.86300912E+00
  17   17   15     F    9   --   9.56098640E+01  9.86146643E+00  3.04546672E+00  7.86095151E+00
  18   18   16     F    9   --   9.54681144E+01  9.86539091E+00  1.20022596E+00  7.86070075E+00
  19   19   17     F    9   --   9.49935568E+01  9.86130289E+00  5.83610434E+00  7.86104039E+00
  20   20   18     F    9   --   9.53922098E+01  9.87318825E+00  2.79313554E+00  7.86329245E+00
  21   21   19     F    9   --   9.51020832E+01  9.84842555E+00  2.07572860E+00  7.86126639E+00
  22   22   19     F    9   --   9.52297740E+01  9.86309205E+00  2.42073586E+00  7.86322987E+00
  23   23   17     F    9   --   9.51221441E+01  9.85899991E+00  5.65730681E+00  7.86138939E+00
  24   24   18     F    9   --   9.51182356E+01  9.84953918E+00  2.39610120E+00  7.86097652E+00
  25   25   15     F    9   --   9.54758002E+01  9.92902232E+00  1.32011531E+00  7.86059416E+00
  26   26   16     F    9   --   9.57438229E+01  9.90137709E+00  3.75523448E-01  7.86303564E+00
  27   27   14     F    9   --   9.52728925E+01  9.85511340E+00 -1.41907573E+00  7.86102421E+00
  28   28   13     F    9   --   9.67160983E+01  9.84855215E+00  7.57703246E-01  7.86370813E+00
  29   29   11     F    9   --   9.60480714E+01  9.84849527E+00  4.04510001E+00  7.86166412E+00
  30   30   12     F    9   --   9.64773096E+01  9.84681782E+00  8.03667057E-01  7.86137049E+00
  31   31   9      F    9   --   9.93032066E+01  9.72050285E+00 -3.99564947E+00  7.72711767E+00
  32   32   10     F    9   --   9.94222199E+01  9.72231874E+00 -1.29255782E+01  7.72667300E+00
  33   33   8      F    9   --   9.97083290E+01  9.70898275E+00 -2.25397487E+00  7.72466750E+00
  34   34   7      F    9   --   9.85035361E+01  9.70089000E+00 -8.22024058E-01  7.72366342E+00
  35   35   5      F    9   --   9.84816089E+01  9.72786294E+00 -9.55066562E+00  7.72078607E+00
  36   36   6      F    9   --   9.82949165E+01  9.77379598E+00 -3.03768400E+00  7.72344613E+00
  37   37   20     F    9   --   9.98169581E+01  9.71644062E+00  2.46594440E+00  7.72393274E+00
  38   38   21     F    9   --   9.95841036E+01  9.71866353E+00 -7.31886997E-01  7.72717327E+00
  39   39   22     F    9   --   9.98530842E+01  9.74587880E+00  1.12336510E+00  7.72239176E+00
  40   40   22     F    9   --   9.99566640E+01  9.74515138E+00  2.76434401E+00  7.72312508E+00
  41   41   20     F    9   --   9.99319210E+01  9.71787479E+00 -1.06261821E+00  7.72418965E+00
  42   42   21     F    9   --   9.93499454E+01  9.71895140E+00 -1.22235949E+00  7.72613819E+00
  43   43   23     Na   11  --   5.48437040E+01  1.00158838E+01 -4.88989052E-03  6.09167338E+00
  44   44   23     Na   11  --   5.48332049E+01  1.00146937E+01  4.64065215E-01  6.09161552E+00
  45   45   24     Na   11  --   5.48527252E+01  1.00306432E+01  4.86436842E-01  6.09166374E+00
  46   46   25     Na   11  --   5.47843825E+01  1.00143464E+01  3.91927204E-01  6.09159873E+00
  47   47   25     Na   11  --   5.47846843E+01  1.00195933E+01  1.69767185E-01  6.09159718E+00
  48   48   24     Na   11  --   5.48603636E+01  1.00292111E+01 -3.43562239E-01  6.09171018E+00
  49   49   26     Si   14  --   1.59778731E+01  1.10144181E+01 -2.74115710E+00  6.55716166E-01
  50   50   26     Si   14  --   1.59773393E+01  1.10124697E+01 -2.90175262E+00  6.55676453E-01
  51   51   27     Si   14  --   1.59569193E+01  1.18548861E+01 -6.24353490E+00  6.55617777E-01
  52   52   28     Ti   22  --   4.37071802E+01  2.27383942E+01  1.69844591E+00  9.47325058E+00
  53   53   29     Ti   22  --   4.38403421E+01  2.27807375E+01  1.86763491E+00  9.47294465E+00
  54   54   28     Ti   22  --   4.37075032E+01  2.27388289E+01  6.10775344E+00  9.47325933E+00
------------------------------------------------------------------------------------------------
  Sum                            4.13181385E+03  5.27414688E+02 -6.86002366E-11  3.60000001E+02
```

critic2 took 9.6 s, reading the grids included, with 16 threads (Intel(R) Xeon(R) Processor).

The basins hold 360.000 of the cell's 360 valence electrons, and fill 612.27 of its 612.27 Å³. An atom's charge is the valence count that the calculation gives it, less the electrons N in its basin. Its radius is that of a sphere of the basin's volume.

| Site | Atoms | Fractional position | Valence | N | Charge (e) | Volume (Å³) | Radius (Å) |
| --- | --- | --- | --- | --- | --- | --- | --- |
| Na1 | 2 | 0.750 0.836 0.253 | 7 | 6.092 | +0.908 | 8.13 | 1.25 |
| Na2 | 2 | 0.417 0.505 0.252 | 7 | 6.092 | +0.908 | 8.13 | 1.25 |
| Na3 | 2 | 0.091 0.669 0.747 | 7 | 6.092 | +0.908 | 8.12 | 1.25 |
| Li1 | 2 | 0.917 0.924 0.500 | 3 | 2.084 | +0.916 | 2.89 | 0.88 |
| Li2 | 2 | 0.251 0.424 0.000 | 3 | 2.086 | +0.914 | 2.81 | 0.88 |
| Li3 | 1 | 0.924 0.076 0.000 | 3 | 2.086 | +0.914 | 2.80 | 0.87 |
| Li4 | 1 | 0.258 0.242 0.500 | 3 | 2.084 | +0.916 | 2.90 | 0.88 |
| Ti1 | 2 | 0.583 0.083 0.000 | 12 | 9.473 | +2.527 | 6.48 | 1.16 |
| Ti2 | 1 | 0.917 0.583 0.500 | 12 | 9.473 | +2.527 | 6.50 | 1.16 |
| Si1 | 2 | 0.584 0.250 0.499 | 4 | 0.656 | +3.344 | 2.37 | 0.83 |
| Si2 | 1 | 0.250 0.750 0.000 | 4 | 0.656 | +3.344 | 2.36 | 0.83 |
| F1 | 2 | 0.415 0.009 0.110 | 7 | 7.721 | -0.721 | 14.58 | 1.52 |
| F2 | 2 | 0.715 0.026 0.110 | 7 | 7.724 | -0.724 | 14.58 | 1.52 |
| F3 | 2 | 0.400 0.326 0.109 | 7 | 7.723 | -0.723 | 14.59 | 1.52 |
| F4 | 2 | 0.453 0.163 0.887 | 7 | 7.725 | -0.725 | 14.78 | 1.52 |
| F5 | 2 | 0.776 0.132 0.887 | 7 | 7.727 | -0.727 | 14.72 | 1.52 |
| F6 | 2 | 0.748 0.840 0.888 | 7 | 7.726 | -0.726 | 14.72 | 1.52 |
| F7 | 2 | 0.737 0.317 0.397 | 7 | 7.862 | -0.862 | 14.22 | 1.50 |
| F8 | 2 | 0.465 0.303 0.397 | 7 | 7.862 | -0.862 | 14.32 | 1.51 |
| F9 | 2 | 0.753 0.030 0.396 | 7 | 7.863 | -0.863 | 14.32 | 1.51 |
| F10 | 2 | 0.703 0.188 0.600 | 7 | 7.862 | -0.862 | 14.13 | 1.50 |
| F11 | 2 | 0.422 0.191 0.600 | 7 | 7.861 | -0.861 | 14.16 | 1.50 |
| F12 | 2 | 0.425 0.470 0.601 | 7 | 7.862 | -0.862 | 14.17 | 1.50 |
| F13 | 2 | 0.092 0.687 0.102 | 7 | 7.861 | -0.861 | 14.09 | 1.50 |
| F14 | 2 | 0.368 0.695 0.102 | 7 | 7.862 | -0.862 | 14.12 | 1.50 |
| F15 | 2 | 0.084 0.970 0.102 | 7 | 7.862 | -0.862 | 14.10 | 1.50 |
| F16 | 2 | 0.079 0.663 0.388 | 7 | 7.724 | -0.724 | 14.80 | 1.52 |
| F17 | 2 | 0.785 0.635 0.389 | 7 | 7.727 | -0.727 | 14.74 | 1.52 |
| F18 | 2 | 0.106 0.340 0.389 | 7 | 7.723 | -0.723 | 14.80 | 1.52 |

For an error bar the charges were found again in r²SCAN with lighter settings: 500 eV, a 2×2×1 mesh, a grid of 120×120×150 points and no rVV10.

```
* Integrated atomic properties
# Integrable properties 1 to 4
# Id   cp   ncp   Name  Z   mult     Volume            Pop             Lap          electrons
  1    1    1      Li   3   --   1.96235664E+01  2.08789863E+00 -4.93563033E+00  2.08440023E+00
  2    2    2      Li   3   --   1.90991222E+01  2.08953123E+00  1.00847387E+01  2.08629412E+00
  3    3    1      Li   3   --   1.96253110E+01  2.08790547E+00 -2.04967836E+01  2.08440569E+00
  4    4    3      Li   3   --   1.90481281E+01  2.08957314E+00  9.51501372E+00  2.08633815E+00
  5    5    4      Li   3   --   1.96742656E+01  2.08835079E+00  1.91444338E+00  2.08429033E+00
  6    6    2      Li   3   --   1.90966993E+01  2.08954007E+00 -3.90814665E-01  2.08629754E+00
  7    7    5      F    9   --   9.82586796E+01  9.69660595E+00 -2.21188926E+00  7.71929156E+00
  8    8    6      F    9   --   9.84149216E+01  9.69902430E+00 -9.42628871E-01  7.72341713E+00
  9    9    7      F    9   --   9.82640002E+01  9.69802844E+00  3.52528606E+00  7.72191289E+00
  10   10   8      F    9   --   9.97388355E+01  9.70543795E+00 -1.09954782E+00  7.72468373E+00
  11   11   9      F    9   --   9.92922331E+01  9.85749454E+00 -1.49624828E+00  7.72673047E+00
  12   12   10     F    9   --   9.91371661E+01  9.69389104E+00 -9.74870619E+00  7.72504429E+00
  13   13   11     F    9   --   9.59214666E+01  9.83161956E+00  2.43621733E+00  7.86144605E+00
  14   14   12     F    9   --   9.66892069E+01  9.83095524E+00 -4.78679264E+00  7.86299937E+00
  15   15   13     F    9   --   9.64911365E+01  9.82897661E+00 -4.46887792E-01  7.86142800E+00
  16   16   14     F    9   --   9.55455054E+01  9.86296534E+00 -4.96606659E+00  7.86337933E+00
  17   17   15     F    9   --   9.56376495E+01  9.86406966E+00  1.66352794E+00  7.86110245E+00
  18   18   16     F    9   --   9.54371855E+01  9.84833922E+00 -2.66384415E+00  7.86046419E+00
  19   19   17     F    9   --   9.49954134E+01  9.82792917E+00  3.76260996E+00  7.86112703E+00
  20   20   18     F    9   --   9.53816904E+01  9.81331510E+00 -4.01681203E+00  7.86314153E+00
  21   21   19     F    9   --   9.51179751E+01  9.81017789E+00 -6.78022826E-02  7.86165756E+00
  22   22   19     F    9   --   9.53704973E+01  9.81268961E+00 -3.50520776E+00  7.86376607E+00
  23   23   17     F    9   --   9.50599169E+01  9.83004416E+00  7.79002336E+00  7.86132335E+00
  24   24   18     F    9   --   9.50815513E+01  9.81079105E+00  3.10339905E+00  7.86081091E+00
  25   25   15     F    9   --   9.55417775E+01  9.86205096E+00 -4.26819643E-01  7.86089791E+00
  26   26   16     F    9   --   9.57481786E+01  9.85276030E+00 -5.47279686E+00  7.86283253E+00
  27   27   14     F    9   --   9.53075730E+01  9.86094040E+00 -4.49379832E+00  7.86125036E+00
  28   28   13     F    9   --   9.67495275E+01  9.86136587E+00 -1.88521123E+00  7.86365839E+00
  29   29   11     F    9   --   9.59708530E+01  9.82860902E+00  4.71609650E-01  7.86151343E+00
  30   30   12     F    9   --   9.63343863E+01  9.82396248E+00 -1.18790837E+00  7.86061402E+00
  31   31   9      F    9   --   9.92484858E+01  9.72223944E+00 -4.96453631E+00  7.72651402E+00
  32   32   10     F    9   --   9.94060681E+01  9.68057575E+00 -2.90847499E+00  7.72622448E+00
  33   33   8      F    9   --   9.95803931E+01  9.92704356E+00  2.39366476E-01  7.72372748E+00
  34   34   7      F    9   --   9.84582912E+01  9.69895347E+00  3.16159413E+00  7.72284317E+00
  35   35   5      F    9   --   9.83377410E+01  9.69713653E+00 -1.01977951E+01  7.71958401E+00
  36   36   6      F    9   --   9.81707182E+01  9.70654798E+00 -4.47095792E+00  7.72222435E+00
  37   37   20     F    9   --   9.97182735E+01  9.69598789E+00  6.57777554E+00  7.72281113E+00
  38   38   21     F    9   --   9.95377608E+01  9.67555260E+00  7.69527055E+00  7.72648971E+00
  39   39   22     F    9   --   9.97106172E+01  9.67565408E+00 -1.73489726E-01  7.72128446E+00
  40   40   22     F    9   --   9.99233626E+01  9.65749391E+00  2.51607765E+00  7.72235372E+00
  41   41   20     F    9   --   9.97859484E+01  9.84934905E+00  1.41901515E+01  7.72300957E+00
  42   42   21     F    9   --   9.92805537E+01  9.68463336E+00  4.72171945E+00  7.72530444E+00
  43   43   23     Na   11  --   5.49108159E+01  1.01182241E+01  3.98027221E-01  6.09198537E+00
  44   44   23     Na   11  --   5.49287271E+01  1.01087873E+01 -1.34654248E+00  6.09200142E+00
  45   45   24     Na   11  --   5.50247333E+01  1.00410745E+01  1.55500578E-01  6.09227422E+00
  46   46   25     Na   11  --   5.49268212E+01  1.01840003E+01 -2.04445280E+00  6.09214971E+00
  47   47   25     Na   11  --   5.49273624E+01  1.00368753E+01  3.75763244E-01  6.09214117E+00
  48   48   24     Na   11  --   5.50027532E+01  1.00298436E+01 -2.23783788E+00  6.09221589E+00
  49   49   26     Si   14  --   1.59495085E+01  1.15497958E+01  4.53066994E+00  6.55117333E-01
  50   50   26     Si   14  --   1.59495209E+01  1.15478667E+01  3.54780987E+00  6.55141146E-01
  51   51   27     Si   14  --   1.59300132E+01  1.30292811E+01  6.75232078E+00  6.55118136E-01
  52   52   28     Ti   22  --   4.37682609E+01  2.58959023E+01  5.29959108E+00  9.47770569E+00
  53   53   29     Ti   22  --   4.39130406E+01  2.59678475E+01  3.64121984E+00  9.47751305E+00
  54   54   28     Ti   22  --   4.37696582E+01  2.58962541E+01 -4.48344319E+00  9.47774805E+00
------------------------------------------------------------------------------------------------
  Sum                            4.13181385E+03  5.39021764E+02 -7.98943134E-11  3.60000000E+02
```

critic2 took 2.9 s, reading the grids included, with 16 threads (AMD EPYC).

Then they were found with those settings in the hybrid HSE06.

```
       N       E                     dE             d eps       ncg     rms          rms(c)
DAV:   1    -0.382376169133E+03   -0.38238E+03   -0.34754E+00  2355   0.159E+01    0.261E+00
DAV:   2    -0.382317594141E+03    0.58575E-01   -0.36522E-01  2820   0.384E+00    0.198E+00
DAV:   3    -0.382289116634E+03    0.28478E-01   -0.77442E-02  2775   0.204E+00    0.149E+00
DAV:   4    -0.382288492222E+03    0.62441E-03   -0.14468E-02  2580   0.904E-01    0.116E+00
DAV:   5    -0.382286143142E+03    0.23491E-02   -0.33474E-03  1440   0.452E-01    0.868E-01
DAV:   6    -0.382285214919E+03    0.92822E-03   -0.41402E-03  1545   0.359E-01    0.637E-01
DAV:   7    -0.382284916286E+03    0.29863E-03   -0.10526E-03   825   0.273E-01    0.476E-01
DAV:   8    -0.382284768725E+03    0.14756E-03   -0.84214E-04   780   0.232E-01    0.358E-01
DAV:   9    -0.382284709335E+03    0.59390E-04   -0.58969E-04   780   0.253E-01    0.271E-01
DAV:  10    -0.382284699440E+03    0.98953E-05   -0.56791E-04   780   0.208E-01    0.205E-01
DAV:  11    -0.382284711619E+03   -0.12179E-04   -0.44874E-04   825   0.215E-01    0.156E-01
DAV:  12    -0.382284733220E+03   -0.21601E-04   -0.39361E-04   780   0.179E-01    0.119E-01
DAV:  13    -0.382284756948E+03   -0.23728E-04   -0.31593E-04   780   0.177E-01    0.914E-02
DAV:  14    -0.382284779213E+03   -0.22265E-04   -0.26183E-04   780   0.148E-01
   1 F= -.38228478E+03 E0= -.38228478E+03  d E =-.381636E-26
```

```
* Integrated atomic properties
# Integrable properties 1 to 4
# Id   cp   ncp   Name  Z   mult     Volume            Pop             Lap          electrons
  1    1    1      Li   3   --   1.97071613E+01  2.08857174E+00 -5.22192609E+00  2.08504905E+00
  2    2    2      Li   3   --   1.91798796E+01  2.09065002E+00  1.03304612E+01  2.08738666E+00
  3    3    1      Li   3   --   1.97077133E+01  2.08856447E+00 -2.03195653E+01  2.08504128E+00
  4    4    3      Li   3   --   1.91292343E+01  2.09068118E+00  1.04178833E+01  2.08741883E+00
  5    5    4      Li   3   --   1.97565730E+01  2.08901080E+00  1.67229397E+00  2.08492800E+00
  6    6    2      Li   3   --   1.91766217E+01  2.09064342E+00 -5.59361651E-01  2.08737603E+00
  7    7    5      F    9   --   9.83666255E+01  9.71042536E+00 -2.12622352E+00  7.73316701E+00
  8    8    6      F    9   --   9.86146706E+01  9.71272784E+00 -2.17624281E+00  7.73716954E+00
  9    9    7      F    9   --   9.83018871E+01  9.71173501E+00  4.51191638E+00  7.73568600E+00
  10   10   8      F    9   --   9.98801701E+01  9.71936357E+00  6.35389834E-02  7.73867036E+00
  11   11   9      F    9   --   9.93185853E+01  9.87092266E+00 -1.18631730E+00  7.74025669E+00
  12   12   10     F    9   --   9.91692304E+01  9.70770371E+00 -9.35618672E+00  7.73891843E+00
  13   13   11     F    9   --   9.57948953E+01  9.82926030E+00  2.34119206E+00  7.85903505E+00
  14   14   12     F    9   --   9.66736399E+01  9.82882808E+00 -4.72545241E+00  7.86083951E+00
  15   15   13     F    9   --   9.64069099E+01  9.82658368E+00 -4.51977469E-01  7.85897346E+00
  16   16   14     F    9   --   9.55470085E+01  9.86064975E+00 -5.19841341E+00  7.86103050E+00
  17   17   15     F    9   --   9.55296447E+01  9.86147757E+00  1.88785421E+00  7.85849466E+00
  18   18   16     F    9   --   9.53627387E+01  9.84577428E+00 -2.55930022E+00  7.85784797E+00
  19   19   17     F    9   --   9.48609110E+01  9.82551117E+00  3.70812197E+00  7.85859088E+00
  20   20   18     F    9   --   9.53683071E+01  9.81101383E+00 -3.88123005E+00  7.86070587E+00
  21   21   19     F    9   --   9.49416778E+01  9.80759618E+00  5.36402953E-01  7.85892392E+00
  22   22   19     F    9   --   9.53497609E+01  9.81039839E+00 -4.13493587E+00  7.86132183E+00
  23   23   17     F    9   --   9.48712213E+01  9.82754559E+00  8.37635961E+00  7.85871358E+00
  24   24   18     F    9   --   9.49798182E+01  9.80833563E+00  2.86355944E+00  7.85822074E+00
  25   25   15     F    9   --   9.54435032E+01  9.85951995E+00 -4.30148358E-01  7.85834232E+00
  26   26   16     F    9   --   9.57644559E+01  9.85036128E+00 -5.09483348E+00  7.86038340E+00
  27   27   14     F    9   --   9.51396507E+01  9.85828244E+00 -4.04934833E+00  7.85855843E+00
  28   28   13     F    9   --   9.67366066E+01  9.85914474E+00 -2.13980234E+00  7.86137964E+00
  29   29   11     F    9   --   9.58223042E+01  9.82618391E+00  1.09372804E+00  7.85904259E+00
  30   30   12     F    9   --   9.62133711E+01  9.82166714E+00 -1.05444607E+00  7.85827800E+00
  31   31   9      F    9   --   9.93110199E+01  9.73577563E+00 -6.36965300E+00  7.74009274E+00
  32   32   10     F    9   --   9.95325965E+01  9.69456819E+00 -3.76307033E+00  7.74028159E+00
  33   33   8      F    9   --   9.96620450E+01  9.94076292E+00  4.30122892E-01  7.73758919E+00
  34   34   7      F    9   --   9.86382936E+01  9.71289936E+00  4.00748326E+00  7.73685856E+00
  35   35   5      F    9   --   9.84424742E+01  9.71088884E+00 -9.05998214E+00  7.73339790E+00
  36   36   6      F    9   --   9.82719767E+01  9.72009473E+00 -4.37028752E+00  7.73581211E+00
  37   37   20     F    9   --   9.98294242E+01  9.70962526E+00  6.80438612E+00  7.73657360E+00
  38   38   21     F    9   --   9.97301333E+01  9.68936201E+00  6.61179655E+00  7.74043458E+00
  39   39   22     F    9   --   9.97994955E+01  9.68955537E+00  8.91830822E-03  7.73533002E+00
  40   40   22     F    9   --   1.00110208E+02  9.67157857E+00  3.86695244E+00  7.73657806E+00
  41   41   20     F    9   --   9.98957111E+01  9.86286513E+00  1.41619806E+01  7.73671620E+00
  42   42   21     F    9   --   9.93416751E+01  9.69817284E+00  4.56260788E+00  7.73897333E+00
  43   43   23     Na   11  --   5.49988895E+01  1.01173226E+01  3.66798799E-01  6.09117275E+00
  44   44   23     Na   11  --   5.50230829E+01  1.01079080E+01 -1.30193862E+00  6.09121121E+00
  45   45   24     Na   11  --   5.51145042E+01  1.00401675E+01  1.96484847E-01  6.09145504E+00
  46   46   25     Na   11  --   5.50214184E+01  1.01831011E+01 -2.03527139E+00  6.09133291E+00
  47   47   25     Na   11  --   5.50201153E+01  1.00359714E+01  3.18402831E-01  6.09131965E+00
  48   48   24     Na   11  --   5.50994623E+01  1.00289567E+01 -2.07818752E+00  6.09141525E+00
  49   49   26     Si   14  --   1.60808947E+01  1.15655660E+01  4.28198804E+00  6.70255491E-01
  50   50   26     Si   14  --   1.60807580E+01  1.15636387E+01  3.30910026E+00  6.70281808E-01
  51   51   27     Si   14  --   1.60617866E+01  1.30451521E+01  6.20003130E+00  6.70320479E-01
  52   52   28     Ti   22  --   4.31628069E+01  2.58129476E+01  3.61800707E+00  9.39431420E+00
  53   53   29     Ti   22  --   4.33031379E+01  2.58848580E+01  2.39703765E+00  9.39415254E+00
  54   54   28     Ti   22  --   4.31671612E+01  2.58133234E+01 -5.30130910E+00  9.39438087E+00
------------------------------------------------------------------------------------------------
  Sum                            4.13181385E+03  5.39024196E+02 -3.47624152E-11  3.60000000E+02
```

The error bar is the root of the sum of the squares of the two changes in each element's mean. It covers the settings and the choice between these two functionals, and not the choice of how to divide space.

| Element | First run (e) | Lighter settings (e) | HSE06 (e) | ± |
| --- | --- | --- | --- | --- |
| Na | +0.908 | +0.908 | +0.909 | 0.001 |
| Li | +0.915 | +0.915 | +0.914 | 0.001 |
| Ti | +2.527 | +2.522 | +2.606 | 0.083 |
| Si | +3.344 | +3.345 | +3.330 | 0.015 |
| F | -0.793 | -0.793 | -0.798 | 0.006 |

Hirshfeld's rule divides space otherwise. It shares the density at each point among the atoms in proportion to their free, neutral densities, and usually gives smaller charges. Here it was applied to the smooth valence density of the first run.

```
* Integrated atomic properties
# Integrable properties 1 to 4
# Id   cp   ncp   Name  Z   mult     Volume            Pop             Lap          electrons
  1    1    1      Li   3   --   7.66825338E+01  2.82358240E+00  3.14647229E+00  2.80254582E+00
  2    2    2      Li   3   --   7.42880701E+01  2.83009067E+00  3.13031690E+00  2.81044512E+00
  3    3    1      Li   3   --   7.66824764E+01  2.82358260E+00  3.14574936E+00  2.80254519E+00
  4    4    3      Li   3   --   7.40732501E+01  2.83110996E+00  3.14464265E+00  2.81093597E+00
  5    5    4      Li   3   --   7.69888483E+01  2.82291306E+00  3.13862115E+00  2.80215719E+00
  6    6    2      Li   3   --   7.42881713E+01  2.83009245E+00  3.13120583E+00  2.81044679E+00
  7    7    5      F    9   --   6.35793257E+01  9.20462034E+00 -2.13156699E+00  7.19759900E+00
  8    8    6      F    9   --   6.33840985E+01  9.24869561E+00 -2.12930797E+00  7.20019173E+00
  9    9    7      F    9   --   6.33911847E+01  9.17880882E+00 -2.13069154E+00  7.19869232E+00
  10   10   8      F    9   --   6.37270827E+01  9.17585513E+00 -2.15527817E+00  7.19589027E+00
  11   11   9      F    9   --   6.34884442E+01  9.19518548E+00 -2.15004432E+00  7.19856162E+00
  12   12   10     F    9   --   6.34721339E+01  9.19211659E+00 -2.15883001E+00  7.19668099E+00
  13   13   11     F    9   --   6.09976751E+01  9.14478478E+00 -2.58834489E+00  7.15216072E+00
  14   14   12     F    9   --   6.13381618E+01  9.12880113E+00 -2.58996237E+00  7.15065069E+00
  15   15   13     F    9   --   6.12636381E+01  9.15597450E+00 -2.59086769E+00  7.15156666E+00
  16   16   14     F    9   --   6.09214489E+01  9.18844737E+00 -2.57851764E+00  7.15452647E+00
  17   17   15     F    9   --   6.12083970E+01  9.15781345E+00 -2.57665892E+00  7.15312708E+00
  18   18   16     F    9   --   6.11522715E+01  9.16274789E+00 -2.57541812E+00  7.15385671E+00
  19   19   17     F    9   --   6.08120182E+01  9.15602994E+00 -2.59322088E+00  7.15171969E+00
  20   20   18     F    9   --   6.09438961E+01  9.16533357E+00 -2.59507588E+00  7.15130108E+00
  21   21   19     F    9   --   6.07516431E+01  9.14357548E+00 -2.58876614E+00  7.15233028E+00
  22   22   19     F    9   --   6.07516474E+01  9.15630652E+00 -2.59073981E+00  7.15233064E+00
  23   23   17     F    9   --   6.08119999E+01  9.15337729E+00 -2.59306346E+00  7.15171926E+00
  24   24   18     F    9   --   6.09439239E+01  9.14396775E+00 -2.59220423E+00  7.15129680E+00
  25   25   15     F    9   --   6.12083999E+01  9.22572781E+00 -2.58262168E+00  7.15312727E+00
  26   26   16     F    9   --   6.11523218E+01  9.19642796E+00 -2.58034189E+00  7.15385802E+00
  27   27   14     F    9   --   6.09214512E+01  9.15273902E+00 -2.57327853E+00  7.15452657E+00
  28   28   13     F    9   --   6.12636218E+01  9.14062519E+00 -2.58898805E+00  7.15156640E+00
  29   29   11     F    9   --   6.09977359E+01  9.14311146E+00 -2.58859861E+00  7.15216241E+00
  30   30   12     F    9   --   6.13382691E+01  9.14028013E+00 -2.59215032E+00  7.15064780E+00
  31   31   9      F    9   --   6.34883903E+01  9.19063798E+00 -2.14985372E+00  7.19856077E+00
  32   32   10     F    9   --   6.34720937E+01  9.19101642E+00 -2.16015447E+00  7.19668004E+00
  33   33   8      F    9   --   6.37270800E+01  9.17891482E+00 -2.15453001E+00  7.19589048E+00
  34   34   7      F    9   --   6.33911959E+01  9.17456357E+00 -2.12869652E+00  7.19869245E+00
  35   35   5      F    9   --   6.35793184E+01  9.20333863E+00 -2.13137307E+00  7.19759899E+00
  36   36   6      F    9   --   6.33840501E+01  9.24919042E+00 -2.13092381E+00  7.20019093E+00
  37   37   20     F    9   --   6.39098264E+01  9.19046980E+00 -2.13330172E+00  7.19922553E+00
  38   38   21     F    9   --   6.35971395E+01  9.19092579E+00 -2.13391339E+00  7.20074153E+00
  39   39   22     F    9   --   6.39079224E+01  9.21962630E+00 -2.14010563E+00  7.19741595E+00
  40   40   22     F    9   --   6.39079203E+01  9.21816513E+00 -2.14096797E+00  7.19741591E+00
  41   41   20     F    9   --   6.39097748E+01  9.19164720E+00 -2.13277516E+00  7.19922475E+00
  42   42   21     F    9   --   6.35971657E+01  9.19224831E+00 -2.13509877E+00  7.20074182E+00
  43   43   23     Na   11  --   1.15801146E+02  1.06419601E+01  2.63588757E+00  6.72065333E+00
  44   44   23     Na   11  --   1.15801126E+02  1.06408288E+01  2.63468054E+00  6.72065309E+00
  45   45   24     Na   11  --   1.15797188E+02  1.06567098E+01  2.63448508E+00  6.72063410E+00
  46   46   25     Na   11  --   1.15701081E+02  1.06409432E+01  2.63951471E+00  6.72102572E+00
  47   47   25     Na   11  --   1.15701070E+02  1.06461907E+01  2.63962022E+00  6.72102551E+00
  48   48   24     Na   11  --   1.15797148E+02  1.06552296E+01  2.63445164E+00  6.72063354E+00
  49   49   26     Si   14  --   1.03260179E+02  1.38659753E+01  9.58202393E+00  3.55336576E+00
  50   50   26     Si   14  --   1.03260304E+02  1.38640731E+01  9.58608878E+00  3.55337217E+00
  51   51   27     Si   14  --   1.02409003E+02  1.47075984E+01  9.62217369E+00  3.55518410E+00
  52   52   28     Ti   22  --   1.43432728E+02  2.45504187E+01  7.21796783E+00  1.12883580E+01
  53   53   29     Ti   22  --   1.44724150E+02  2.45904470E+01  7.20416657E+00  1.12851919E+01
  54   54   28     Ti   22  --   1.43432708E+02  2.45508447E+01  7.21816363E+00  1.12883577E+01
------------------------------------------------------------------------------------------------
  Sum                            4.13181385E+03  5.27414688E+02 -2.60428124E-10  3.60000001E+02
```

critic2 took 33.7 s, reading the grids included, with 16 threads (Intel(R) Xeon(R) Processor).

| Element | Valence | Mean N | Hirshfeld charge (e) | Bader charge (e) |
| --- | --- | --- | --- | --- |
| Na | 7 | 6.721 | +0.279 | +0.908 |
| Li | 3 | 2.806 | +0.194 | +0.915 |
| Ti | 12 | 11.287 | +0.713 | +2.527 |
| Si | 4 | 3.554 | +0.446 | +3.344 |
| F | 7 | 7.175 | -0.175 | -0.793 |

The nominal charges are oxidation states that were assumed with the composition, and not calculated, so they need not be this structure's. Against them the mean Bader charges are Na +0.91 for +1 (91%), Li +0.92 for +1 (92%), Ti +2.53 for +4 (63%), Si +3.34 for +4 (84%) and F -0.79 for -1 (79%).

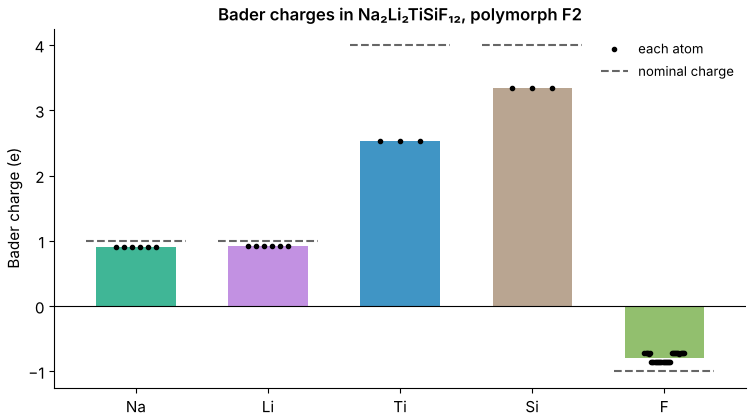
The Bader charge of each atom (dots) and each element's mean (bars), with the assumed nominal charges (dashed).

Neighbours are pairs with no third atom in the sphere that they span, and within 1.2 times either atom's nearest distance, with each distance scaled by the two covalent radii. A contact with under a fifth of the density of the densest one between the same elements is left out, as is one whose line dips twice. Along each pair's straight line the density of all electrons was interpolated, and its least value found. That lies close to the bond critical point of an unbent bond. It is low where closed shells touch, and higher where electrons are shared. Its place divides the distance into two radii.

| Pair | Distance (Å) | In the cell | Least density (e/Å³) | First radius (Å) | Second radius (Å) |
| --- | --- | --- | --- | --- | --- |
| Ti1–F1 | 1.863 | 2 | 0.819 | 0.95 | 0.91 |
| Ti1–F2 | 1.866 | 2 | 0.811 | 0.95 | 0.91 |
| Ti1–F3 | 1.866 | 2 | 0.811 | 0.95 | 0.91 |
| Ti2–F18 | 1.866 | 2 | 0.812 | 0.95 | 0.91 |
| Ti1–F4 | 1.868 | 2 | 0.808 | 0.95 | 0.92 |
| Ti2–F16 | 1.868 | 2 | 0.808 | 0.95 | 0.92 |
| Ti1–F6 | 1.870 | 2 | 0.803 | 0.95 | 0.92 |
| Ti1–F5 | 1.871 | 2 | 0.801 | 0.95 | 0.92 |
| Ti2–F17 | 1.871 | 2 | 0.801 | 0.95 | 0.92 |
| Si1–F12 | 1.695 | 2 | 0.788 | 0.69 | 1.00 |
| Si1–F11 | 1.695 | 2 | 0.790 | 0.69 | 1.00 |
| Si2–F14 | 1.695 | 2 | 0.788 | 0.69 | 1.00 |
| Si1–F10 | 1.697 | 2 | 0.784 | 0.70 | 1.00 |
| Si1–F8 | 1.697 | 2 | 0.786 | 0.70 | 1.00 |
| Si2–F15 | 1.697 | 2 | 0.784 | 0.70 | 1.00 |
| Si2–F13 | 1.697 | 2 | 0.785 | 0.70 | 1.00 |
| Si1–F9 | 1.698 | 2 | 0.783 | 0.70 | 1.00 |
| Si1–F7 | 1.700 | 2 | 0.780 | 0.70 | 1.00 |
| Li3–F2 | 1.972 | 2 | 0.148 | 0.75 | 1.22 |
| Li2–F3 | 1.973 | 2 | 0.148 | 0.75 | 1.22 |
| Li2–F1 | 1.974 | 2 | 0.147 | 0.75 | 1.22 |
| Li2–F14 | 1.975 | 2 | 0.148 | 0.75 | 1.22 |
| Li2–F13 | 1.976 | 2 | 0.147 | 0.75 | 1.23 |
| Li3–F15 | 1.976 | 2 | 0.147 | 0.75 | 1.23 |
| Li1–F10 | 1.984 | 2 | 0.144 | 0.75 | 1.23 |
| Li4–F11 | 1.985 | 2 | 0.143 | 0.75 | 1.23 |
| Li3–F5 | 1.987 | 2 | 0.142 | 0.76 | 1.23 |
| Li1–F12 | 1.988 | 2 | 0.142 | 0.76 | 1.23 |
| Li1–F17 | 1.988 | 2 | 0.141 | 0.76 | 1.23 |
| Li2–F6 | 1.990 | 2 | 0.141 | 0.76 | 1.23 |
| Li2–F4 | 1.991 | 2 | 0.140 | 0.76 | 1.23 |
| Li1–F16 | 1.994 | 2 | 0.139 | 0.76 | 1.24 |
| Li4–F18 | 1.994 | 2 | 0.139 | 0.76 | 1.24 |
| Li1–F7 | 2.002 | 2 | 0.137 | 0.76 | 1.24 |
| Li1–F9 | 2.007 | 2 | 0.135 | 0.76 | 1.24 |
| Li4–F8 | 2.007 | 2 | 0.135 | 0.76 | 1.24 |
| Na1–F2 | 2.235 | 2 | 0.143 | 1.03 | 1.21 |
| Na1–F17 | 2.251 | 2 | 0.137 | 1.04 | 1.22 |
| Na2–F16 | 2.255 | 2 | 0.135 | 1.04 | 1.22 |
| Na2–F5 | 2.261 | 2 | 0.133 | 1.04 | 1.22 |
| Na3–F1 | 2.263 | 2 | 0.131 | 1.04 | 1.22 |
| Na2–F3 | 2.264 | 2 | 0.131 | 1.04 | 1.22 |
| Na2–F10 | 2.265 | 2 | 0.130 | 1.04 | 1.22 |
| Na3–F12 | 2.269 | 2 | 0.128 | 1.04 | 1.23 |
| Na3–F15 | 2.275 | 2 | 0.127 | 1.05 | 1.23 |
| Na1–F9 | 2.285 | 2 | 0.123 | 1.05 | 1.23 |
| Na3–F18 | 2.286 | 2 | 0.124 | 1.05 | 1.23 |
| Na3–F7 | 2.287 | 2 | 0.123 | 1.05 | 1.23 |
| Na1–F4 | 2.291 | 2 | 0.122 | 1.05 | 1.24 |
| Na3–F6 | 2.293 | 2 | 0.121 | 1.05 | 1.24 |
| Na1–F11 | 2.304 | 2 | 0.116 | 1.06 | 1.24 |
| Na2–F14 | 2.307 | 2 | 0.115 | 1.06 | 1.25 |
| Na1–F13 | 2.314 | 2 | 0.113 | 1.06 | 1.25 |
| Na2–F8 | 2.328 | 2 | 0.109 | 1.07 | 1.26 |

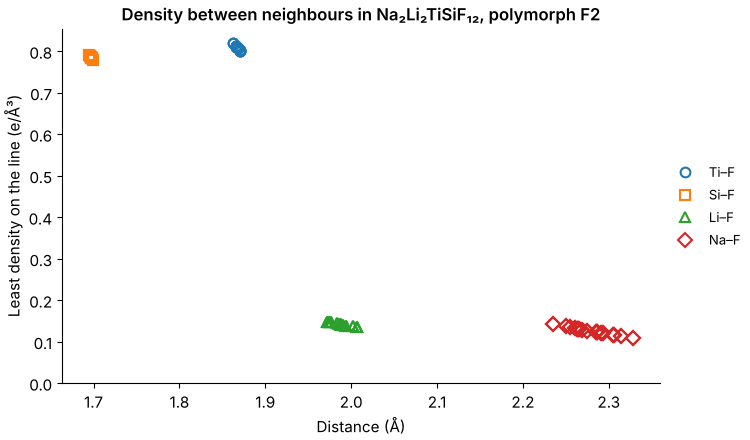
The least electron density on the straight line between each pair of neighbours, against their distance.

This is the density in e/Å³ along the densest contact of each pair of elements, against the share of the way from the first atom to the second.

| Share | Ti–F, 1.86 Å | Si–F, 1.69 Å | Li–F, 1.97 Å | Na–F, 2.24 Å |
| --- | --- | --- | --- | --- |
| 0.15 | 15.8 | 31.5 | 3.95 | 12.4 |
| 0.20 | 10.1 | 12.3 | 1.5 | 5.33 |
| 0.25 | 7.25 | 4.62 | 0.611 | 2.21 |
| 0.30 | 4.49 | 1.88 | 0.278 | 0.926 |
| 0.35 | 2.59 | 1 | 0.165 | 0.408 |
| 0.40 | 1.51 | 0.796 | 0.151 | 0.207 |
| 0.45 | 0.991 | 0.834 | 0.193 | 0.145 |
| 0.50 | 0.822 | 0.999 | 0.286 | 0.16 |
| 0.55 | 0.896 | 1.29 | 0.45 | 0.239 |
| 0.60 | 1.2 | 1.76 | 0.74 | 0.403 |
| 0.65 | 1.78 | 2.5 | 1.26 | 0.724 |
| 0.70 | 2.76 | 3.64 | 2.15 | 1.35 |
| 0.75 | 4.38 | 5.37 | 3.69 | 2.53 |
| 0.80 | 6.87 | 7.79 | 6.22 | 4.69 |
| 0.85 | 10.2 | 10.9 | 9.83 | 8.26 |

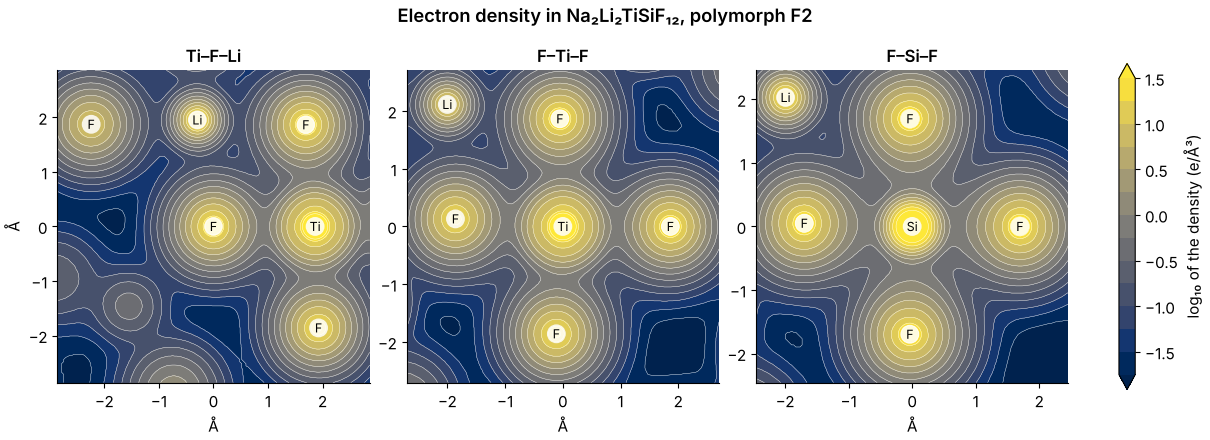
The density of all electrons in planes through Ti–F–Li, F–Ti–F and F–Si–F, with contours a quarter of a decade apart. Atoms within 0.35 Å of a plane are labelled.

The electron localisation function, ELF, is near 1 where electrons pair, 0.5 in a uniform gas, and near 0 between closed shells. It was found from the smooth valence orbitals on a grid of 54×54×64 points, so it is only qualitative near a nucleus, and means nothing inside the cores. These are its values along the same lines.

| Share | Ti–F | Si–F | Li–F | Na–F |
| --- | --- | --- | --- | --- |
| 0.25 | 0.84 | 0.20 | 0.60 | 0.31 |
| 0.30 | 0.82 | 0.37 | 0.14 | 0.33 |
| 0.35 | 0.70 | 0.55 | 0.01 | 0.18 |
| 0.40 | 0.45 | 0.69 | 0.02 | 0.04 |
| 0.45 | 0.22 | 0.76 | 0.14 | 0.02 |
| 0.50 | 0.17 | 0.79 | 0.42 | 0.06 |
| 0.55 | 0.32 | 0.82 | 0.66 | 0.29 |
| 0.60 | 0.58 | 0.83 | 0.77 | 0.61 |
| 0.65 | 0.76 | 0.83 | 0.82 | 0.76 |
| 0.70 | 0.81 | 0.82 | 0.84 | 0.83 |
| 0.75 | 0.80 | 0.77 | 0.84 | 0.85 |

| Pair | Mean ELF where the density is least |
| --- | --- |
| Ti–F | 0.18 |
| Si–F | 0.70 |
| Li–F | 0.01 |
| Na–F | 0.01 |

Only the outer shell of Si counts in this ELF, which raises it beside that element even where a bond is ionic. A high value there doesn't show covalent bonding.

Its maxima above 0.6 that lie over 0.45 Å from every nucleus mark bonding pairs, lone pairs, or the closed outer shell of an anion or a cation. One this close to a heavy atom can lie inside its core. In a void with almost no density the function is unreliable. Those over 0.5 Å beyond the nearest atom's covalent radius aren't listed. This is the highest beside each site.

| Nearest site | ELF | Fractional position | Distance (Å) | Next nearest | Its distance (Å) |
| --- | --- | --- | --- | --- | --- |
| F11 | 0.86 | 0.389 0.222 0.656 | 0.55 | Si1 | 1.96 |
| F13 | 0.86 | 0.074 0.704 0.156 | 0.54 | Si2 | 1.96 |
| F7 | 0.86 | 0.759 0.296 0.344 | 0.53 | Si1 | 1.95 |
| F9 | 0.86 | 0.741 0.000 0.359 | 0.54 | Na1 | 1.76 |
| F10 | 0.86 | 0.648 0.204 0.656 | 0.56 | Si1 | 1.96 |
| F12 | 0.86 | 0.370 0.481 0.656 | 0.56 | Na3 | 1.90 |
| F8 | 0.86 | 0.500 0.315 0.344 | 0.57 | Na2 | 1.88 |
| F14 | 0.86 | 0.315 0.741 0.156 | 0.55 | Si2 | 1.96 |
| F15 | 0.86 | 0.074 0.981 0.156 | 0.55 | Na3 | 1.89 |
| F16 | 0.85 | 0.722 0.500 0.656 | 0.55 | Na2 | 1.73 |
| F17 | 0.85 | 0.796 0.667 0.344 | 0.56 | Na1 | 1.73 |
| F5 | 0.85 | 0.778 0.167 0.844 | 0.55 | Na2 | 1.73 |
| F6 | 0.85 | 0.037 0.333 0.156 | 0.55 | Na3 | 1.78 |
| F1 | 0.85 | 0.111 0.500 0.844 | 0.53 | Na3 | 1.77 |
| F2 | 0.85 | 0.704 0.000 0.156 | 0.53 | Na1 | 1.73 |
| F3 | 0.85 | 0.426 0.352 0.141 | 0.56 | Na2 | 1.73 |
| F18 | 0.85 | 0.167 0.296 0.406 | 0.57 | Li4 | 1.46 |
| F4 | 0.85 | 0.685 0.685 0.172 | 0.56 | Na1 | 1.97 |
| Ti2 | 0.84 | 0.889 0.611 0.469 | 0.49 | F17 | 1.42 |
| Ti1 | 0.84 | 0.611 0.056 0.031 | 0.49 | F2 | 1.41 |

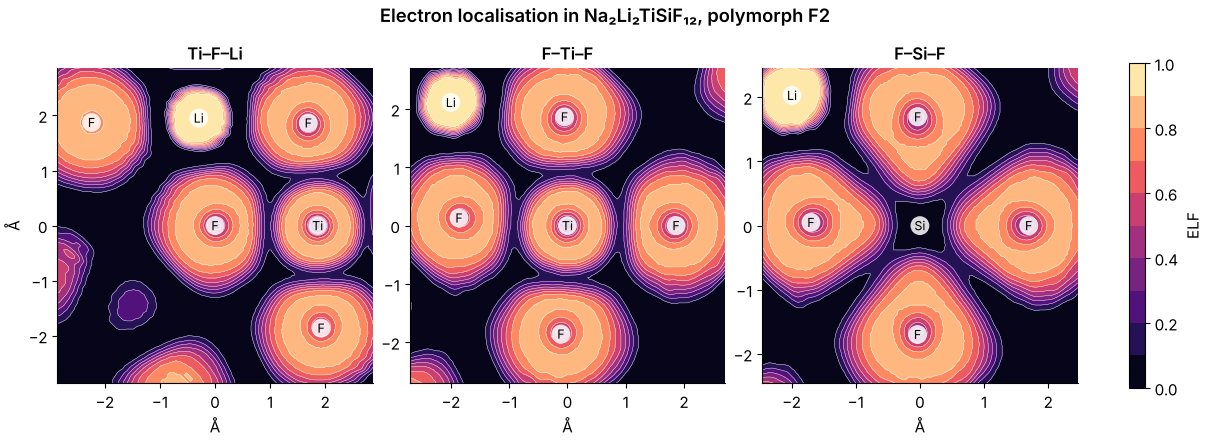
The electron localisation function of the valence electrons in planes through Ti–F–Li, F–Ti–F and F–Si–F. Atoms within 0.35 Å of a plane are labelled, and values inside their cores mean nothing. Any specks or ragged edges where the density is low are numerical noise.

VASP averages an electron's electrostatic energy in the smooth density over a small sphere round each nucleus. Between atoms of one element, a lower energy tends to bind the core electrons more tightly. It isn't a core level, which also feels exchange and correlation, and the true shape of the atom's own shells inside its sphere. So calculated core levels can split by more or less. These are VASP's values in eV, with the atoms in order of atomic number.

```
 average (electrostatic) potential at core
       1 -42.1979       2 -42.1009       3 -42.1968       4 -42.0931       5 -42.1932
       6 -42.1018       7-120.7355       8-120.7239       9-120.7111      10-120.7196
      11-120.7064      12-120.6969      13-120.7907      14-120.7634      15-120.7950
      16-120.7904      17-120.7642      18-120.7897      19-120.7379      20-120.7507
      21-120.7699      22-120.7699      23-120.7379      24-120.7507      25-120.7642
      26-120.7897      27-120.7904      28-120.7950      29-120.7907      30-120.7634
      31-120.7063      32-120.6969      33-120.7196      34-120.7111      35-120.7355
      36-120.7239      37-120.7546      38-120.7337      39-120.7475      40-120.7475
      41-120.7546      42-120.7337      43 -50.3420      44 -50.3417      45 -50.3425
      46 -50.3418      47 -50.3419      48 -50.3426      49 -91.4056      50 -91.4056
      51 -91.3752      52-109.7982      53-109.8402      54-109.7982
```

| Site | Energy at the core (eV) | Below the element's mean (eV) | Madelung potential of the Bader charges (V) | Of the nominal charges (V) |
| --- | --- | --- | --- | --- |
| Na1 | -50.342 | 0.00 | -10.88 | -12.79 |
| Na2 | -50.343 | 0.00 | -10.89 | -12.79 |
| Na3 | -50.342 | 0.00 | -10.89 | -12.81 |
| Li1 | -42.197 | +0.05 | -11.07 | -12.70 |
| Li2 | -42.101 | -0.05 | -11.14 | -12.70 |
| Li3 | -42.093 | -0.05 | -11.18 | -12.75 |
| Li4 | -42.193 | +0.05 | -11.05 | -12.67 |
| Ti1 | -109.798 | -0.01 | -24.88 | -37.52 |
| Ti2 | -109.840 | +0.03 | -24.86 | -37.51 |
| Si1 | -91.406 | +0.01 | -34.75 | -41.68 |
| Si2 | -91.375 | -0.02 | -34.77 | -41.69 |
| F1 | -120.736 | -0.01 | +9.58 | +13.97 |
| F2 | -120.724 | -0.03 | +9.63 | +14.02 |
| F3 | -120.711 | -0.04 | +9.58 | +14.00 |
| F4 | -120.720 | -0.03 | +9.55 | +14.00 |
| F5 | -120.706 | -0.04 | +9.59 | +14.04 |
| F6 | -120.697 | -0.05 | +9.54 | +14.03 |
| F7 | -120.791 | +0.04 | +13.17 | +15.06 |
| F8 | -120.763 | +0.01 | +13.14 | +14.99 |
| F9 | -120.795 | +0.05 | +13.19 | +15.01 |
| F10 | -120.790 | +0.04 | +13.24 | +15.03 |
| F11 | -120.764 | +0.02 | +13.19 | +14.96 |
| F12 | -120.790 | +0.04 | +13.25 | +14.98 |
| F13 | -120.738 | -0.01 | +13.14 | +15.00 |
| F14 | -120.751 | 0.00 | +13.18 | +14.97 |
| F15 | -120.770 | +0.02 | +13.21 | +15.03 |
| F16 | -120.755 | +0.01 | +9.61 | +13.99 |
| F17 | -120.734 | -0.02 | +9.63 | +14.04 |
| F18 | -120.748 | 0.00 | +9.56 | +13.98 |

The Madelung potentials are Ewald sums over point charges at the other nuclei. A higher one binds electrons more tightly, but it leaves out the atom's own charge and the shapes of its neighbours, so it need not follow small shifts. Their energy, E = ½ Σ qV, is -9.14 eV per atom with the Bader charges and -15.05 with the nominal ones.

## Thermal expansion and heat capacity of polymorph F2

The phonons here are calculated in the learned interatomic potential that was used for the structure search.

A harmonic crystal doesn't expand. A real one does because its frequencies change with strain, so that straining it can lower the phonons' free energy at the cost of some elastic energy. Two routes are taken. The first expands to first order about the static structure, which gives every direction. The second finds the least of the free energy over several volumes, which also gives the bulk modulus against temperature, but it keeps the static shape of the cell at each volume. Neither includes the change of frequency that the phonons' own amplitudes bring.

Polymorph F2's values are those of ordering S19 (C2, 54 atoms) alone. It stands for 98% of the weight at 300 K, which is its own and that of any other orderings that weren't calculated and are assigned to it. It is periodic, so disorder among the sites isn't included.

### Polymorph F2

The ordering (C2, 54 atoms) was taken from DFT and relaxed again in the learned potential, since phonons need a structure at rest in the forces that are used. Its volume went from 11.338 to 11.527 Å³ per atom, a change of 1.7%, and the furthest that an atom moved within the cell was 0.026 Å. The conventional cell is then a = 14.992, b = 8.660 and c = 10.814 Å, with α = 90.0°, β = 117.5° and γ = 90.0°.

The force constants come from moving each of the 54 atoms of the primitive cell by ±0.02 Å along three axes, in a supercell of 594 atoms whose shortest repeat is 19.8 Å. On a mesh of 8×8×6 wave vectors, which avoids Γ, the frequencies reach 24.83 THz and average 10.09 THz. The lowest is 0.03 THz, so none is imaginary.

The mesh's modes are spread as follows, per atom of the crystal. Each mode is divided among the elements by their shares of its kinetic energy.

| Frequency (THz) | All | Li | F | Na | Si | Ti |
| --- | --- | --- | --- | --- | --- | --- |
| 0.00 to 0.83 | 0.0035 | 0.0001 | 0.0022 | 0.0004 | 0.0003 | 0.0005 |
| 0.83 to 1.66 | 0.0297 | 0.0011 | 0.0194 | 0.0031 | 0.0021 | 0.0040 |
| 1.66 to 2.48 | 0.1410 | 0.0048 | 0.0965 | 0.0116 | 0.0100 | 0.0182 |
| 2.48 to 3.31 | 0.1546 | 0.0045 | 0.1138 | 0.0146 | 0.0076 | 0.0142 |
| 3.31 to 4.14 | 0.2626 | 0.0033 | 0.2060 | 0.0330 | 0.0078 | 0.0126 |
| 4.14 to 4.97 | 0.1209 | 0.0019 | 0.0709 | 0.0392 | 0.0034 | 0.0054 |
| 4.97 to 5.79 | 0.2295 | 0.0059 | 0.1183 | 0.1005 | 0.0024 | 0.0024 |
| 5.79 to 6.62 | 0.1641 | 0.0063 | 0.0788 | 0.0750 | 0.0010 | 0.0031 |
| 6.62 to 7.45 | 0.1025 | 0.0207 | 0.0386 | 0.0375 | 0.0007 | 0.0050 |
| 7.45 to 8.28 | 0.1375 | 0.0429 | 0.0818 | 0.0055 | 0.0011 | 0.0062 |
| 8.28 to 9.10 | 0.2106 | 0.0177 | 0.1823 | 0.0037 | 0.0005 | 0.0064 |
| 9.10 to 9.93 | 0.1077 | 0.0141 | 0.0862 | 0.0020 | 0.0005 | 0.0049 |
| 9.93 to 10.76 | 0.1055 | 0.0285 | 0.0676 | 0.0021 | 0.0015 | 0.0058 |
| 10.76 to 11.59 | 0.1022 | 0.0331 | 0.0618 | 0.0015 | 0.0014 | 0.0044 |
| 11.59 to 12.41 | 0.1092 | 0.0548 | 0.0520 | 0.0009 | 0.0007 | 0.0008 |
| 12.41 to 13.24 | 0.1563 | 0.0456 | 0.1091 | 0.0005 | 0.0007 | 0.0004 |
| 13.24 to 14.07 | 0.0291 | 0.0135 | 0.0150 | 0.0002 | 0.0001 | 0.0002 |
| 14.07 to 14.90 | 0.1305 | 0.0038 | 0.1132 | 0.0005 | 0.0124 | 0.0007 |
| 14.90 to 15.73 | 0.1764 | 0.0103 | 0.1582 | 0.0004 | 0.0063 | 0.0012 |
| 15.73 to 16.55 | 0.0820 | 0.0058 | 0.0718 | 0.0002 | 0.0036 | 0.0006 |
| 17.38 to 18.21 | 0.0425 | 0.0024 | 0.0234 | 0.0001 | 0.0002 | 0.0165 |
| 18.21 to 19.04 | 0.1116 | 0.0040 | 0.0826 | 0.0003 | 0.0008 | 0.0239 |
| 19.04 to 19.86 | 0.0540 | 0.0031 | 0.0287 | 0.0002 | 0.0016 | 0.0204 |
| 19.86 to 20.69 | 0.0696 | 0.0013 | 0.0615 | 0.0002 | 0.0008 | 0.0059 |
| 21.52 to 22.35 | 0.0149 | 0.0002 | 0.0057 | 0.0000 | 0.0089 | 0.0001 |
| 22.35 to 23.17 | 0.0552 | 0.0012 | 0.0203 | 0.0001 | 0.0330 | 0.0005 |
| 23.17 to 24.00 | 0.0609 | 0.0015 | 0.0216 | 0.0001 | 0.0362 | 0.0014 |
| 24.00 to 24.83 | 0.0357 | 0.0009 | 0.0126 | 0.0001 | 0.0211 | 0.0009 |

#### Heat capacity and entropy

With x = hν/kT, a mode adds k·x²eˣ/(eˣ − 1)² to the heat capacity, k[x/(eˣ − 1) − ln(1 − e⁻ˣ)] to the entropy, and hν/2 + kT ln(1 − e⁻ˣ) to the free energy. These are averaged over the mesh, and given per atom. The mean square frequency is 137.95 THz², which corresponds to a Debye temperature of (h/k)·√(5⟨ν²⟩/3) = 728 K.

| T (K) | Free energy (meV) | Energy (meV) | Entropy (k) | Cv (k) | Cv (J/(g K)) |
| --- | --- | --- | --- | --- | --- |
| 0 | 62.61 | 62.61 | 0.0000 | 0.0000 | 0.0000 |
| 30 | 62.58 | 62.72 | 0.0536 | 0.1491 | 0.0613 |
| 40 | 62.51 | 62.90 | 0.1134 | 0.2752 | 0.1132 |
| 50 | 62.38 | 63.19 | 0.1893 | 0.4106 | 0.1689 |
| 75 | 61.73 | 64.44 | 0.4194 | 0.7432 | 0.3057 |
| 100 | 60.55 | 66.37 | 0.6753 | 1.0444 | 0.4296 |
| 125 | 58.82 | 68.92 | 0.9376 | 1.3098 | 0.5388 |
| 150 | 56.52 | 71.99 | 1.1973 | 1.5403 | 0.6337 |
| 200 | 50.28 | 79.46 | 1.6933 | 1.9061 | 0.7842 |
| 250 | 41.98 | 88.27 | 2.1485 | 2.1684 | 0.8921 |
| 300 | 31.82 | 98.04 | 2.5613 | 2.3556 | 0.9691 |
| 350 | 19.97 | 108.49 | 2.9351 | 2.4905 | 1.0246 |
| 400 | 6.58 | 119.45 | 3.2745 | 2.5895 | 1.0653 |
| 450 | −8.21 | 130.77 | 3.5839 | 2.6635 | 1.0957 |
| 500 | −24.27 | 142.37 | 3.8676 | 2.7199 | 1.1189 |
| 600 | −59.82 | 166.18 | 4.3710 | 2.7982 | 1.1511 |
| 700 | −99.41 | 190.52 | 4.8064 | 2.8483 | 1.1717 |
| 800 | −142.51 | 215.22 | 5.1890 | 2.8820 | 1.1856 |
| 900 | −188.72 | 240.16 | 5.5299 | 2.9058 | 1.1954 |
| 1000 | −237.72 | 265.28 | 5.8370 | 2.9231 | 1.2025 |

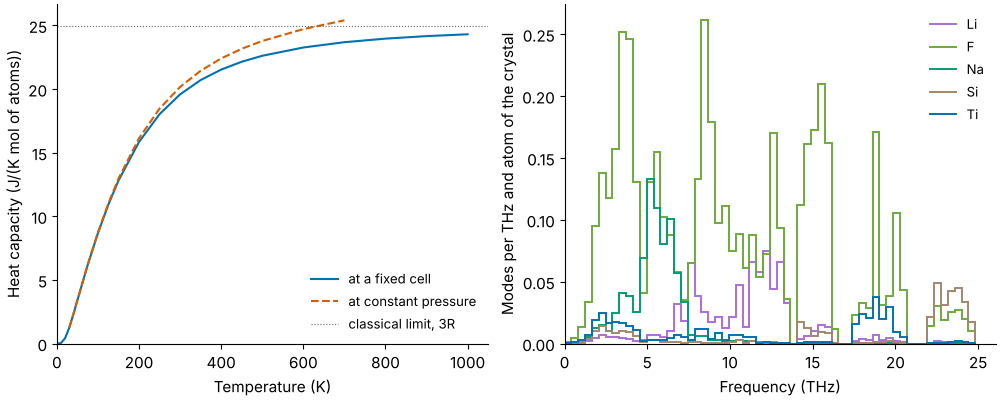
The lattice's heat capacity in F2 (left), and the density of the phonons from which it comes, divided among the elements by their shares of each mode's kinetic energy (right). The curve at constant pressure ends before the strain from warming passes 1.7% in the mean or 3% in one direction.

#### Stiffness

The cell was strained by ±0.6% in each of the six Voigt directions, with shears as engineering strains, and its atoms were relaxed each time. x, y and z are the Cartesian axes in which the conventional cell's unit vectors are a = (1.000, 0.000, 0.000), b = (0.000, 1.000, 0.000), c = (−0.462, 0.000, 0.887). Stresses are in GPa, and positive in tension.

| Strain | xx | yy | zz | yz | xz | xy | Energy (meV/atom) | Largest shift (Å) |
| --- | --- | --- | --- | --- | --- | --- | --- | --- |
| +xx | 0.500 | 0.188 | 0.135 | 0.000 | 0.041 | 0.000 | 0.112 | 0.008 |
| −xx | −0.522 | −0.197 | −0.142 | 0.000 | −0.046 | 0.000 | 0.115 | 0.008 |
| +yy | 0.188 | 0.499 | 0.134 | 0.000 | −0.040 | 0.000 | 0.112 | 0.010 |
| −yy | −0.197 | −0.520 | −0.142 | 0.000 | 0.043 | 0.000 | 0.115 | 0.010 |
| +zz | 0.135 | 0.134 | 0.295 | 0.000 | 0.002 | 0.000 | 0.068 | 0.006 |
| −zz | −0.142 | −0.142 | −0.307 | 0.000 | −0.002 | 0.000 | 0.069 | 0.006 |
| +yz | −0.001 | −0.002 | −0.003 | 0.135 | 0.001 | −0.042 | 0.033 | 0.005 |
| −yz | −0.001 | −0.002 | −0.003 | −0.135 | 0.001 | 0.042 | 0.033 | 0.005 |
| +xz | 0.041 | −0.042 | −0.001 | 0.000 | 0.134 | 0.000 | 0.032 | 0.006 |
| −xz | −0.046 | 0.040 | −0.005 | 0.000 | −0.137 | 0.000 | 0.033 | 0.006 |
| +xy | −0.001 | −0.001 | −0.001 | −0.042 | 0.000 | 0.158 | 0.038 | 0.008 |
| −xy | −0.001 | −0.001 | −0.001 | 0.042 | 0.000 | −0.158 | 0.038 | 0.008 |

Each column of the stiffness is the difference between two such stresses over 0.012. So C₁₁ = (0.500 − (−0.522))/0.012 = 85.1 GPa. Making the matrix symmetric and giving it the relaxed structure's symmetry changes no entry by more than 0.1 GPa.

| C (GPa) | xx | yy | zz | yz | xz | xy |
| --- | --- | --- | --- | --- | --- | --- |
| xx | 85.1 | 32.1 | 23.1 | 0.0 | 7.3 | 0.0 |
| yy | 32.1 | 84.9 | 23.0 | 0.0 | −6.9 | 0.0 |
| zz | 23.1 | 23.0 | 50.2 | 0.0 | 0.3 | 0.0 |
| yz | 0.0 | 0.0 | 0.0 | 22.4 | 0.0 | −7.1 |
| xz | 7.3 | −6.9 | 0.3 | 0.0 | 22.5 | 0.0 |
| xy | 0.0 | 0.0 | 0.0 | −7.1 | 0.0 | 26.4 |

Its least eigenvalue is 17.1 GPa, so it resists every strain. Its inverse is the compliance S, and one over the sum of S's upper left nine entries is the static bulk modulus under even pressure, 38.4 GPa.

#### Grüneisen parameters

The force constants were calculated again in each of the twelve strained cells. A mode with eigenvector e and angular frequency ω then has γᵢ = −⟨e|∂D/∂εᵢ|e⟩/(2ω²) = −∂ln ω/∂εᵢ, where D is the dynamical matrix, and its volume parameter is the mean of γ along x, y and z. The optical modes at Γ are these. Each tensor is given the relaxed structure's symmetry, since a supercell can have less. Modes within 0.005 THz share their mean. No separate long-range electric term is added to the phonons, so the splitting of longitudinal from transverse optical modes is missing at Γ and rough near it.

| Mode | THz | Mostly | γ xx | γ yy | γ zz | γ volume |
| --- | --- | --- | --- | --- | --- | --- |
| 4 | 2.00 | F 74% | 1.92 | 2.12 | 4.28 | 2.78 |
| 5 | 2.00 | F 74% | 1.92 | 2.12 | 4.28 | 2.78 |
| 6 | 2.50 | F 54% | 0.24 | 0.29 | 0.73 | 0.42 |
| 7 | 2.52 | F 56% | 0.36 | 0.64 | 0.54 | 0.51 |
| 8 | 2.59 | F 63% | 0.27 | 0.14 | 0.33 | 0.25 |
| 9 | 2.65 | F 71% | 0.15 | 0.24 | 0.28 | 0.22 |
| 10 | 2.72 | F 84% | 0.20 | 0.24 | 0.44 | 0.29 |
| 11 | 2.77 | F 85% | 0.30 | 0.44 | 0.40 | 0.38 |
| 12 | 2.83 | F 74% | 1.62 | 1.51 | 3.34 | 2.15 |
| 13 | 2.89 | F 84% | 0.65 | 0.44 | 0.72 | 0.60 |
| 14 | 2.94 | F 84% | 0.66 | 0.56 | 0.87 | 0.69 |
| 15 | 3.11 | F 77% | 1.60 | 1.30 | 0.26 | 1.05 |
| 16 | 3.13 | F 79% | 1.45 | 1.50 | 0.03 | 0.99 |
| 17 | 3.18 | F 71% | 1.03 | 2.26 | −0.16 | 1.04 |
| 18 | 3.21 | F 58% | 1.38 | 2.34 | 0.02 | 1.25 |
| 19 | 3.24 | F 67% | 2.04 | 0.95 | −0.03 | 0.98 |
| 20 | 3.25 | F 76% | 1.81 | 0.76 | 0.02 | 0.86 |
| 21 | 3.34 | F 81% | 1.13 | 1.42 | −0.08 | 0.82 |
| 22 | 3.35 | F 79% | 1.13 | 1.42 | −0.08 | 0.82 |
| 23 | 3.55 | F 89% | 1.76 | 1.87 | 0.05 | 1.22 |
| 24 | 3.55 | F 85% | 1.76 | 1.87 | 0.05 | 1.22 |
| 25 | 3.70 | F 92% | 1.84 | 1.77 | 1.05 | 1.56 |
| 26 | 3.71 | F 89% | 1.84 | 1.77 | 1.05 | 1.56 |
| 27 | 3.82 | F 74% | 1.13 | 1.23 | −0.65 | 0.57 |
| 28 | 3.87 | F 76% | 2.15 | 2.27 | 0.92 | 1.78 |
| 29 | 3.87 | F 77% | 2.15 | 2.27 | 0.92 | 1.78 |
| 30 | 4.19 | F 97% | 1.72 | 1.81 | 1.28 | 1.60 |
| 31 | 4.19 | F 97% | 1.72 | 1.81 | 1.28 | 1.60 |
| 32 | 4.24 | F 65% | 2.34 | 2.55 | 1.81 | 2.23 |
| 33 | 4.28 | F 70% | 2.46 | 2.70 | 1.73 | 2.30 |
| 34 | 4.36 | F 67% | 2.55 | 2.36 | 1.69 | 2.20 |
| 35 | 4.38 | F 68% | 2.51 | 2.56 | 1.70 | 2.26 |
| 36 | 4.53 | Na 63% | 2.07 | 3.56 | 3.46 | 3.03 |
| 37 | 4.55 | Na 55% | 1.84 | 3.33 | 3.13 | 2.77 |
| 38 | 4.62 | F 48% | 1.27 | 1.30 | 1.76 | 1.45 |
| 39 | 4.73 | Na 53% | 2.34 | 0.87 | 2.02 | 1.74 |
| 40 | 5.00 | Na 63% | 1.98 | 2.34 | 2.77 | 2.36 |
| 41 | 5.06 | F 78% | 1.69 | 2.03 | 1.97 | 1.90 |
| 42 | 5.06 | Na 51% | 1.69 | 2.03 | 1.97 | 1.90 |
| 43 | 5.16 | Na 84% | 2.80 | 1.36 | 3.59 | 2.58 |
| 44 | 5.17 | F 49% | 1.45 | 2.05 | 2.25 | 1.92 |
| 45 | 5.28 | F 57% | 1.64 | 2.39 | 1.39 | 1.81 |
| 46 | 5.42 | F 62% | 1.79 | 1.79 | 0.99 | 1.52 |
| 47 | 5.53 | F 75% | 1.51 | 2.02 | 1.44 | 1.66 |
| 48 | 5.56 | F 52% | 2.79 | 3.55 | 3.33 | 3.23 |
| 49 | 5.62 | Na 79% | 2.91 | 1.85 | 2.36 | 2.37 |
| 50 | 5.69 | F 79% | 1.54 | 1.49 | 1.03 | 1.35 |
| 51 | 5.78 | Na 77% | 2.59 | 2.23 | 2.60 | 2.47 |
| 52 | 5.88 | F 75% | 2.41 | 1.59 | 1.37 | 1.79 |
| 53 | 6.11 | Na 51% | 1.28 | 1.39 | 1.67 | 1.45 |
| 54 | 6.16 | F 54% | 2.23 | 2.99 | 2.94 | 2.72 |
| 55 | 6.18 | F 48% | 2.25 | 1.85 | 2.55 | 2.22 |
| 56 | 6.30 | F 39% | 3.27 | 1.25 | 2.09 | 2.20 |
| 57 | 6.33 | F 67% | 1.92 | 1.14 | 1.97 | 1.68 |
| 58 | 6.34 | F 46% | 3.17 | 1.71 | 2.64 | 2.51 |
| 59 | 6.45 | F 44% | 2.34 | 2.28 | 1.56 | 2.06 |
| 60 | 6.48 | F 57% | 2.70 | 1.39 | 2.47 | 2.19 |
| 61 | 6.66 | Na 47% | 2.21 | 3.16 | 2.21 | 2.53 |
| 62 | 6.86 | Na 69% | 2.19 | 1.62 | 1.72 | 1.85 |
| 63 | 6.96 | Li 56% | 1.85 | 1.87 | 0.53 | 1.42 |
| 64 | 7.04 | Na 59% | 1.39 | 3.21 | 2.42 | 2.34 |
| 65 | 7.22 | Na 47% | 2.59 | 3.66 | 2.43 | 2.89 |
| 66 | 7.61 | F 51% | 1.98 | 1.82 | 0.68 | 1.49 |
| 67 | 7.68 | F 51% | 2.04 | 1.83 | 0.68 | 1.52 |
| 68 | 7.71 | F 61% | 2.17 | 1.70 | 0.77 | 1.55 |
| 69 | 7.74 | F 64% | 1.32 | 2.07 | 0.68 | 1.36 |
| 70 | 8.04 | F 77% | 0.96 | 1.00 | 0.58 | 0.85 |
| 71 | 8.04 | F 79% | 0.96 | 1.00 | 0.58 | 0.85 |
| 72 | 8.23 | F 63% | 1.62 | 0.84 | 0.38 | 0.94 |
| 73 | 8.26 | F 62% | 0.82 | 1.71 | 0.48 | 1.00 |
| 74 | 8.48 | F 85% | 0.54 | 0.27 | 0.28 | 0.36 |
| 75 | 8.48 | F 88% | 0.38 | 0.58 | 0.34 | 0.43 |
| 76 | 8.52 | F 79% | 1.48 | 0.80 | 0.20 | 0.83 |
| 77 | 8.54 | F 83% | 0.77 | 1.28 | 0.26 | 0.77 |
| 78 | 8.67 | F 89% | 0.53 | 0.49 | 0.70 | 0.57 |
| 79 | 8.73 | F 82% | 1.41 | 2.09 | 0.23 | 1.24 |
| 80 | 8.74 | F 77% | 2.23 | 1.87 | 0.28 | 1.46 |
| 81 | 8.81 | F 94% | 0.60 | 0.54 | 0.52 | 0.55 |
| 82 | 8.91 | F 97% | 0.46 | 0.45 | 0.56 | 0.49 |
| 83 | 8.96 | F 73% | 2.34 | 1.90 | 0.33 | 1.52 |
| 84 | 8.97 | F 72% | 1.97 | 2.39 | 0.33 | 1.56 |
| 85 | 9.05 | F 79% | 0.92 | 0.95 | −0.04 | 0.61 |
| 86 | 9.13 | F 75% | 1.34 | 1.52 | 0.16 | 1.01 |
| 87 | 9.22 | F 83% | 1.07 | 1.11 | 0.20 | 0.79 |
| 88 | 9.66 | F 73% | 1.55 | 1.61 | 0.16 | 1.11 |
| 89 | 9.72 | F 94% | 0.78 | 0.82 | 0.42 | 0.67 |
| 90 | 10.00 | F 78% | 1.27 | 1.64 | 0.89 | 1.27 |
| 91 | 10.10 | F 76% | 1.65 | 1.42 | 0.89 | 1.32 |
| 92 | 10.11 | F 85% | 1.24 | 1.21 | 0.54 | 1.00 |
| 93 | 10.27 | F 71% | 1.55 | 1.96 | 0.74 | 1.42 |
| 94 | 10.31 | F 57% | 2.49 | 2.07 | 0.79 | 1.78 |
| 95 | 10.74 | F 73% | 1.63 | 1.32 | 0.74 | 1.23 |
| 96 | 10.76 | Li 49% | 1.66 | 2.18 | 0.42 | 1.42 |
| 97 | 10.80 | F 47% | 2.41 | 1.54 | 0.56 | 1.50 |
| 98 | 10.88 | F 72% | 1.44 | 1.72 | 0.83 | 1.33 |
| 99 | 11.43 | F 56% | 1.40 | 0.99 | 0.33 | 0.91 |
| 100 | 11.45 | F 60% | 0.91 | 1.29 | 0.37 | 0.86 |
| 101 | 11.47 | Li 58% | 1.25 | 2.31 | 0.43 | 1.33 |
| 102 | 11.50 | Li 54% | 2.08 | 1.20 | 0.43 | 1.24 |
| 103 | 11.71 | F 55% | 0.89 | 0.92 | 0.11 | 0.64 |
| 104 | 11.98 | Li 73% | 1.50 | 2.52 | 0.47 | 1.50 |
| 105 | 11.99 | Li 73% | 2.52 | 1.50 | 0.48 | 1.50 |
| 106 | 12.14 | F 64% | 0.97 | 0.99 | 0.22 | 0.73 |
| 107 | 12.29 | Li 58% | 1.62 | 1.56 | 0.38 | 1.19 |
| 108 | 12.39 | F 93% | 0.72 | 0.54 | 0.20 | 0.49 |
| 109 | 12.41 | F 94% | 0.56 | 0.71 | 0.21 | 0.49 |
| 110 | 12.64 | F 87% | 1.02 | 0.85 | 0.30 | 0.72 |
| 111 | 12.65 | F 87% | 0.88 | 0.99 | 0.30 | 0.72 |
| 112 | 12.77 | F 81% | 1.07 | 1.24 | 0.28 | 0.87 |
| 113 | 12.78 | F 81% | 1.22 | 1.06 | 0.29 | 0.85 |
| 114 | 12.87 | Li 87% | 2.16 | 2.09 | 0.48 | 1.58 |
| 115 | 13.03 | F 68% | 1.33 | 1.32 | 0.27 | 0.97 |
| 116 | 13.12 | F 50% | 1.94 | 2.06 | 0.27 | 1.42 |
| 117 | 13.48 | Li 53% | 1.87 | 1.92 | 0.29 | 1.36 |
| 118 | 14.34 | F 83% | 0.42 | 0.41 | −0.03 | 0.27 |
| 119 | 14.38 | F 82% | 0.49 | 0.50 | −0.03 | 0.32 |
| 120 | 14.48 | F 83% | 0.48 | 0.49 | 0.02 | 0.33 |
| 121 | 14.57 | F 90% | 0.37 | 0.37 | 0.28 | 0.34 |
| 122 | 14.59 | F 89% | 0.39 | 0.40 | 0.27 | 0.35 |
| 123 | 14.75 | F 89% | 0.33 | 0.44 | 0.31 | 0.36 |
| 124 | 14.77 | F 89% | 0.44 | 0.35 | 0.31 | 0.36 |
| 125 | 14.92 | F 93% | 0.58 | 0.37 | 0.35 | 0.43 |
| 126 | 14.94 | F 93% | 0.39 | 0.59 | 0.37 | 0.45 |
| 127 | 14.95 | F 95% | 0.59 | 0.38 | 0.40 | 0.46 |
| 128 | 14.97 | F 93% | 0.40 | 0.59 | 0.40 | 0.46 |
| 129 | 15.25 | F 84% | 0.40 | 0.19 | 0.36 | 0.32 |
| 130 | 15.28 | F 84% | 0.21 | 0.40 | 0.37 | 0.33 |
| 131 | 15.56 | F 93% | 0.48 | 0.45 | 0.37 | 0.43 |
| 132 | 15.57 | F 94% | 0.45 | 0.51 | 0.37 | 0.44 |
| 133 | 15.59 | F 94% | 0.44 | 0.53 | 0.31 | 0.43 |
| 134 | 15.62 | F 93% | 0.55 | 0.43 | 0.32 | 0.43 |
| 135 | 15.71 | F 89% | 0.29 | 0.54 | 0.39 | 0.41 |
| 136 | 15.76 | F 88% | 0.53 | 0.30 | 0.40 | 0.41 |
| 137 | 16.03 | F 89% | 0.52 | 0.34 | 0.41 | 0.43 |
| 138 | 16.05 | F 89% | 0.39 | 0.49 | 0.41 | 0.43 |
| 139 | 17.41 | F 57% | 0.46 | 0.47 | 0.22 | 0.38 |
| 140 | 17.65 | F 56% | 0.47 | 0.67 | 0.08 | 0.41 |
| 141 | 18.10 | F 56% | 0.37 | 0.47 | 0.38 | 0.40 |
| 142 | 18.20 | F 55% | 0.54 | 0.32 | 0.36 | 0.41 |
| 143 | 18.75 | F 57% | 0.54 | 0.28 | 0.31 | 0.38 |
| 144 | 18.79 | F 98% | 0.37 | 0.39 | 0.31 | 0.36 |
| 145 | 18.84 | F 58% | 0.34 | 0.45 | 0.34 | 0.37 |
| 146 | 18.89 | F 90% | 0.39 | 0.40 | 0.31 | 0.37 |
| 147 | 19.01 | F 93% | 0.40 | 0.38 | 0.30 | 0.36 |
| 148 | 19.31 | F 56% | 0.42 | 0.50 | 0.15 | 0.36 |
| 149 | 19.62 | F 48% | 0.45 | 0.37 | 0.27 | 0.36 |
| 150 | 19.73 | F 49% | 0.34 | 0.45 | 0.28 | 0.36 |
| 151 | 20.21 | F 99% | 0.32 | 0.31 | 0.27 | 0.30 |
| 152 | 20.26 | F 98% | 0.33 | 0.32 | 0.26 | 0.30 |
| 153 | 20.30 | F 97% | 0.34 | 0.33 | 0.26 | 0.31 |
| 154 | 22.17 | Si 59% | 0.33 | 0.33 | 0.17 | 0.28 |
| 155 | 22.31 | Si 60% | 0.30 | 0.46 | 0.07 | 0.28 |
| 156 | 22.83 | Si 59% | 0.20 | 0.38 | 0.24 | 0.27 |
| 157 | 22.86 | Si 59% | 0.48 | 0.12 | 0.24 | 0.28 |
| 158 | 23.34 | Si 60% | 0.41 | 0.20 | 0.20 | 0.27 |
| 159 | 23.42 | Si 61% | 0.26 | 0.35 | 0.25 | 0.29 |
| 160 | 23.77 | Si 63% | 0.40 | 0.23 | 0.22 | 0.28 |
| 161 | 23.78 | Si 62% | 0.22 | 0.41 | 0.21 | 0.28 |
| 162 | 24.57 | Si 52% | 0.37 | 0.42 | 0.11 | 0.30 |

Over the whole mesh, with the branches numbered by frequency at each wave vector:

| Branch | Range (THz) | Mean γ | Its standard deviation | Heat capacity at 300 K (k) | Mostly |
| --- | --- | --- | --- | --- | --- |
| 1 | 0.03 to 1.71 | 1.30 | 0.90 | 0.991 | F 66% |
| 2 | 0.28 to 1.94 | 1.16 | 0.58 | 0.995 | F 66% |
| 3 | 0.56 to 2.05 | 1.03 | 0.77 | 0.993 | F 66% |
| 4 | 1.69 to 2.10 | 0.92 | 0.72 | 0.992 | F 67% |
| 5 | 1.77 to 2.21 | 0.92 | 0.64 | 0.991 | F 68% |
| 6 | 1.88 to 2.39 | 0.86 | 0.53 | 0.991 | F 68% |
| 7 | 1.99 to 2.47 | 0.87 | 0.49 | 0.990 | F 68% |
| 8 | 2.08 to 2.62 | 0.89 | 0.48 | 0.989 | F 70% |
| 9 | 2.23 to 2.71 | 1.00 | 0.47 | 0.988 | F 71% |
| 10 | 2.29 to 2.77 | 0.97 | 0.38 | 0.987 | F 71% |
| 11 | 2.39 to 2.82 | 1.04 | 0.39 | 0.986 | F 72% |
| 12 | 2.54 to 2.89 | 0.97 | 0.38 | 0.984 | F 75% |
| 13 | 2.64 to 3.14 | 0.97 | 0.36 | 0.983 | F 75% |
| 14 | 2.75 to 3.18 | 0.99 | 0.37 | 0.982 | F 75% |
| 15 | 2.92 to 3.23 | 0.91 | 0.23 | 0.980 | F 76% |
| 16 | 3.00 to 3.27 | 1.00 | 0.23 | 0.979 | F 74% |
| 17 | 3.07 to 3.33 | 1.10 | 0.20 | 0.978 | F 72% |
| 18 | 3.15 to 3.39 | 1.17 | 0.20 | 0.977 | F 72% |
| 19 | 3.24 to 3.50 | 1.21 | 0.15 | 0.976 | F 74% |
| 20 | 3.31 to 3.56 | 1.28 | 0.13 | 0.975 | F 76% |
| 21 | 3.37 to 3.60 | 1.27 | 0.12 | 0.974 | F 78% |
| 22 | 3.39 to 3.63 | 1.31 | 0.12 | 0.973 | F 78% |
| 23 | 3.49 to 3.66 | 1.33 | 0.13 | 0.973 | F 79% |
| 24 | 3.50 to 3.71 | 1.32 | 0.10 | 0.972 | F 80% |
| 25 | 3.63 to 3.76 | 1.37 | 0.11 | 0.971 | F 80% |
| 26 | 3.68 to 3.82 | 1.45 | 0.14 | 0.971 | F 80% |
| 27 | 3.73 to 3.87 | 1.47 | 0.17 | 0.970 | F 80% |
| 28 | 3.77 to 3.95 | 1.49 | 0.14 | 0.969 | F 79% |
| 29 | 3.81 to 4.03 | 1.51 | 0.18 | 0.968 | F 80% |
| 30 | 3.88 to 4.16 | 1.58 | 0.20 | 0.967 | F 79% |
| 31 | 3.93 to 4.18 | 1.69 | 0.23 | 0.966 | F 79% |
| 32 | 3.96 to 4.25 | 1.79 | 0.27 | 0.965 | F 79% |
| 33 | 4.02 to 4.34 | 1.85 | 0.22 | 0.964 | F 76% |
| 34 | 4.05 to 4.40 | 1.91 | 0.21 | 0.962 | F 75% |
| 35 | 4.17 to 4.48 | 1.99 | 0.23 | 0.961 | F 75% |
| 36 | 4.26 to 4.72 | 2.00 | 0.28 | 0.959 | F 68% |
| 37 | 4.55 to 4.91 | 2.96 | 0.33 | 0.953 | Na 69% |
| 38 | 4.64 to 4.99 | 2.52 | 0.53 | 0.951 | Na 60% |
| 39 | 4.75 to 5.08 | 2.11 | 0.42 | 0.949 | Na 52% |
| 40 | 4.87 to 5.14 | 2.07 | 0.32 | 0.947 | Na 51% |
| 41 | 5.04 to 5.20 | 2.05 | 0.38 | 0.946 | Na 52% |
| 42 | 5.08 to 5.25 | 1.97 | 0.32 | 0.945 | Na 49% |
| 43 | 5.14 to 5.32 | 1.90 | 0.30 | 0.943 | F 50% |
| 44 | 5.22 to 5.37 | 1.78 | 0.26 | 0.942 | F 52% |
| 45 | 5.29 to 5.45 | 1.83 | 0.24 | 0.941 | F 53% |
| 46 | 5.32 to 5.52 | 1.82 | 0.26 | 0.939 | F 54% |
| 47 | 5.44 to 5.56 | 1.95 | 0.28 | 0.938 | F 54% |
| 48 | 5.48 to 5.63 | 1.93 | 0.27 | 0.937 | F 59% |
| 49 | 5.54 to 5.73 | 2.00 | 0.22 | 0.935 | F 58% |
| 50 | 5.59 to 5.81 | 2.12 | 0.26 | 0.934 | F 54% |
| 51 | 5.65 to 5.89 | 2.15 | 0.27 | 0.932 | F 55% |
| 52 | 5.71 to 5.99 | 2.04 | 0.25 | 0.930 | F 59% |
| 53 | 5.80 to 6.09 | 2.15 | 0.25 | 0.928 | F 55% |
| 54 | 5.96 to 6.15 | 2.29 | 0.20 | 0.926 | F 51% |
| 55 | 6.05 to 6.25 | 2.22 | 0.28 | 0.923 | F 50% |
| 56 | 6.17 to 6.34 | 2.37 | 0.21 | 0.921 | Na 47% |
| 57 | 6.24 to 6.40 | 2.45 | 0.23 | 0.919 | Na 52% |
| 58 | 6.31 to 6.46 | 2.44 | 0.27 | 0.917 | Na 52% |
| 59 | 6.40 to 6.58 | 2.35 | 0.29 | 0.915 | Na 48% |
| 60 | 6.48 to 6.71 | 2.23 | 0.24 | 0.912 | Na 47% |
| 61 | 6.61 to 6.80 | 1.99 | 0.15 | 0.908 | Na 44% |
| 62 | 6.74 to 6.92 | 1.87 | 0.19 | 0.906 | F 38% |
| 63 | 6.86 to 7.00 | 1.64 | 0.18 | 0.903 | Li 37% |
| 64 | 6.91 to 7.30 | 2.34 | 0.21 | 0.900 | Na 50% |
| 65 | 7.12 to 7.38 | 2.17 | 0.29 | 0.896 | F 37% |
| 66 | 7.33 to 7.62 | 1.75 | 0.09 | 0.888 | Li 45% |
| 67 | 7.54 to 7.70 | 1.72 | 0.11 | 0.885 | Li 48% |
| 68 | 7.65 to 7.75 | 1.82 | 0.17 | 0.883 | Li 49% |
| 69 | 7.73 to 7.94 | 1.35 | 0.15 | 0.878 | F 51% |
| 70 | 8.01 to 8.15 | 0.92 | 0.34 | 0.872 | F 71% |
| 71 | 8.05 to 8.22 | 0.77 | 0.15 | 0.870 | F 75% |
| 72 | 8.13 to 8.27 | 0.73 | 0.16 | 0.868 | F 74% |
| 73 | 8.18 to 8.31 | 0.78 | 0.15 | 0.867 | F 76% |
| 74 | 8.29 to 8.47 | 0.58 | 0.06 | 0.863 | F 83% |
| 75 | 8.36 to 8.53 | 0.66 | 0.08 | 0.861 | F 88% |
| 76 | 8.41 to 8.55 | 0.74 | 0.11 | 0.860 | F 86% |
| 77 | 8.46 to 8.57 | 0.68 | 0.09 | 0.858 | F 86% |
| 78 | 8.52 to 8.67 | 0.89 | 0.20 | 0.856 | F 88% |
| 79 | 8.56 to 8.74 | 1.14 | 0.14 | 0.855 | F 82% |
| 80 | 8.63 to 8.76 | 0.97 | 0.26 | 0.853 | F 85% |
| 81 | 8.65 to 8.85 | 0.78 | 0.18 | 0.852 | F 89% |
| 82 | 8.73 to 8.92 | 0.95 | 0.24 | 0.850 | F 86% |
| 83 | 8.79 to 8.95 | 0.68 | 0.24 | 0.848 | F 91% |
| 84 | 8.89 to 8.97 | 0.66 | 0.32 | 0.847 | F 90% |
| 85 | 9.07 to 9.25 | 1.13 | 0.12 | 0.839 | F 69% |
| 86 | 9.15 to 9.47 | 1.07 | 0.14 | 0.833 | F 74% |
| 87 | 9.23 to 9.53 | 0.91 | 0.13 | 0.830 | F 80% |
| 88 | 9.56 to 9.71 | 1.08 | 0.10 | 0.824 | F 75% |
| 89 | 9.63 to 9.75 | 0.74 | 0.02 | 0.821 | F 92% |
| 90 | 9.73 to 10.01 | 0.84 | 0.12 | 0.817 | F 90% |
| 91 | 10.02 to 10.13 | 1.32 | 0.05 | 0.809 | F 76% |
| 92 | 10.16 to 10.35 | 1.60 | 0.11 | 0.801 | F 64% |
| 93 | 10.25 to 10.46 | 1.64 | 0.11 | 0.799 | F 60% |
| 94 | 10.31 to 10.63 | 1.37 | 0.13 | 0.795 | F 73% |
| 95 | 10.60 to 10.78 | 1.53 | 0.14 | 0.788 | Li 49% |
| 96 | 10.65 to 10.86 | 1.33 | 0.11 | 0.786 | F 66% |
| 97 | 10.84 to 11.07 | 0.89 | 0.14 | 0.778 | F 80% |
| 98 | 10.88 to 11.25 | 0.92 | 0.09 | 0.772 | F 62% |
| 99 | 11.23 to 11.44 | 0.95 | 0.05 | 0.765 | F 54% |
| 100 | 11.38 to 11.46 | 0.96 | 0.03 | 0.763 | F 53% |
| 101 | 11.41 to 11.52 | 1.00 | 0.10 | 0.761 | F 52% |
| 102 | 11.52 to 11.76 | 1.10 | 0.10 | 0.755 | Li 49% |
| 103 | 11.70 to 11.89 | 0.99 | 0.12 | 0.748 | F 51% |
| 104 | 11.90 to 12.05 | 1.26 | 0.15 | 0.743 | Li 61% |
| 105 | 12.00 to 12.13 | 1.21 | 0.14 | 0.740 | Li 59% |
| 106 | 12.14 to 12.20 | 0.74 | 0.05 | 0.736 | F 67% |
| 107 | 12.18 to 12.44 | 1.29 | 0.11 | 0.730 | Li 55% |
| 108 | 12.41 to 12.52 | 0.80 | 0.17 | 0.725 | F 81% |
| 109 | 12.42 to 12.61 | 0.94 | 0.18 | 0.724 | F 67% |
| 110 | 12.56 to 12.65 | 0.73 | 0.20 | 0.720 | F 82% |
| 111 | 12.63 to 12.70 | 0.70 | 0.08 | 0.718 | F 86% |
| 112 | 12.69 to 12.95 | 0.88 | 0.17 | 0.713 | F 77% |
| 113 | 12.78 to 13.04 | 1.14 | 0.10 | 0.709 | F 63% |
| 114 | 12.90 to 13.12 | 1.14 | 0.10 | 0.704 | F 57% |
| 115 | 13.02 to 13.25 | 1.16 | 0.08 | 0.702 | F 56% |
| 116 | 13.10 to 13.36 | 1.18 | 0.09 | 0.697 | F 52% |
| 117 | 13.38 to 13.49 | 1.26 | 0.05 | 0.690 | F 50% |
| 118 | 14.28 to 14.34 | 0.30 | 0.01 | 0.658 | F 84% |
| 119 | 14.31 to 14.43 | 0.33 | 0.02 | 0.656 | F 84% |
| 120 | 14.42 to 14.48 | 0.35 | 0.01 | 0.653 | F 83% |
| 121 | 14.50 to 14.78 | 0.36 | 0.01 | 0.646 | F 89% |
| 122 | 14.51 to 14.78 | 0.37 | 0.01 | 0.644 | F 89% |
| 123 | 14.70 to 14.84 | 0.37 | 0.01 | 0.641 | F 89% |
| 124 | 14.77 to 14.88 | 0.37 | 0.01 | 0.638 | F 89% |
| 125 | 14.88 to 14.96 | 0.39 | 0.02 | 0.635 | F 90% |
| 126 | 14.93 to 15.01 | 0.39 | 0.02 | 0.633 | F 90% |
| 127 | 14.96 to 15.23 | 0.46 | 0.01 | 0.628 | F 92% |
| 128 | 14.98 to 15.30 | 0.47 | 0.02 | 0.625 | F 91% |
| 129 | 15.26 to 15.40 | 0.44 | 0.05 | 0.620 | F 89% |
| 130 | 15.27 to 15.49 | 0.43 | 0.04 | 0.617 | F 89% |
| 131 | 15.44 to 15.57 | 0.44 | 0.02 | 0.613 | F 89% |
| 132 | 15.51 to 15.65 | 0.44 | 0.02 | 0.611 | F 89% |
| 133 | 15.54 to 15.73 | 0.43 | 0.01 | 0.608 | F 88% |
| 134 | 15.62 to 15.81 | 0.43 | 0.01 | 0.605 | F 87% |
| 135 | 15.67 to 15.89 | 0.44 | 0.01 | 0.603 | F 87% |
| 136 | 15.72 to 15.95 | 0.45 | 0.02 | 0.601 | F 87% |
| 137 | 15.91 to 16.17 | 0.45 | 0.01 | 0.595 | F 88% |
| 138 | 15.97 to 16.20 | 0.46 | 0.01 | 0.592 | F 88% |
| 139 | 17.41 to 17.91 | 0.39 | 0.01 | 0.535 | F 57% |
| 140 | 17.67 to 18.21 | 0.40 | 0.01 | 0.521 | F 54% |
| 141 | 18.11 to 18.47 | 0.40 | 0.01 | 0.514 | F 54% |
| 142 | 18.22 to 18.74 | 0.38 | 0.01 | 0.502 | F 56% |
| 143 | 18.68 to 18.82 | 0.36 | 0.01 | 0.496 | F 71% |
| 144 | 18.75 to 18.86 | 0.35 | 0.01 | 0.494 | F 87% |
| 145 | 18.79 to 18.92 | 0.36 | 0.01 | 0.492 | F 87% |
| 146 | 18.86 to 19.02 | 0.37 | 0.01 | 0.490 | F 84% |
| 147 | 18.93 to 19.21 | 0.38 | 0.01 | 0.486 | F 62% |
| 148 | 19.22 to 19.63 | 0.37 | 0.01 | 0.473 | F 52% |
| 149 | 19.45 to 19.90 | 0.36 | 0.01 | 0.466 | F 52% |
| 150 | 19.66 to 20.19 | 0.34 | 0.02 | 0.454 | F 65% |
| 151 | 20.19 to 20.26 | 0.30 | 0.00 | 0.446 | F 98% |
| 152 | 20.25 to 20.29 | 0.31 | 0.00 | 0.445 | F 97% |
| 153 | 20.28 to 20.65 | 0.33 | 0.02 | 0.442 | F 84% |
| 154 | 22.17 to 22.46 | 0.28 | 0.00 | 0.381 | Si 60% |
| 155 | 22.32 to 22.80 | 0.28 | 0.00 | 0.372 | Si 60% |
| 156 | 22.63 to 22.85 | 0.28 | 0.00 | 0.367 | Si 60% |
| 157 | 22.87 to 23.32 | 0.28 | 0.00 | 0.357 | Si 60% |
| 158 | 23.28 to 23.52 | 0.28 | 0.00 | 0.349 | Si 60% |
| 159 | 23.36 to 23.83 | 0.29 | 0.01 | 0.342 | Si 58% |
| 160 | 23.75 to 24.17 | 0.28 | 0.00 | 0.333 | Si 60% |
| 161 | 23.78 to 24.42 | 0.29 | 0.01 | 0.329 | Si 60% |
| 162 | 24.08 to 24.83 | 0.29 | 0.01 | 0.318 | Si 59% |

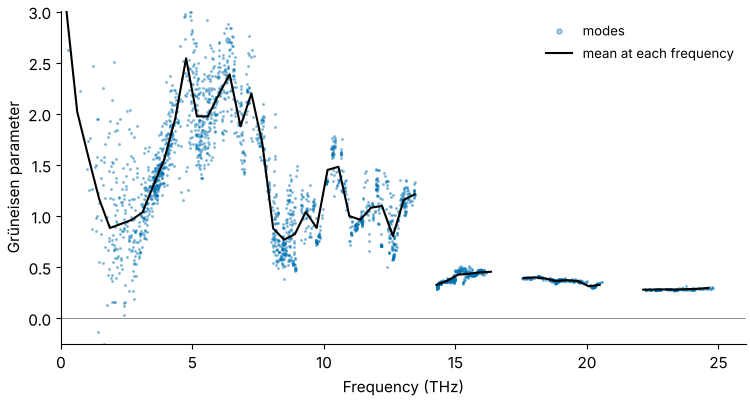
The volume Grüneisen parameters of 2,500 modes of F2 picked at random from the mesh, of which 11 lie outside the plot. A positive one softens as the crystal swells. Modes with a negative one hold 0.2% of the heat capacity at 300 K.

#### Expansion to first order

Warming at a fixed cell builds up a thermal pressure, positive in compression, whose slope with temperature is Σ c·γᵢ/V over the modes, where c is a mode's heat capacity. Letting the cell yield turns that into α = S·Σ c·γ/V. At 300 K, Cv = 2.3556 k per atom and V = 11.527 Å³ per atom, so Cv/V = 2.8215 MPa/K.

| Direction | γ, weighted by heat capacity | Thermal pressure's slope (MPa/K) | α (10⁻⁶/K) |
| --- | --- | --- | --- |
| xx | 1.361 | 3.839 | 28.09 |
| yy | 1.372 | 3.871 | 27.76 |
| zz | 0.907 | 2.559 | 25.39 |
| yz | 0.000 | 0.000 | 0.00 |
| xz | −0.025 | −0.071 | −4.12 |
| xy | 0.000 | 0.000 | 0.00 |

The first three add up to a volume coefficient of 81.2×10⁻⁶/K, and the shears are engineering strains. The tensor's principal values are 24.3, 27.8, 29.2×10⁻⁶/K. Zero-point motion alone swells the static cell by 1.67% in volume. The heat capacity at constant pressure adds T·V·α·C·α, which is 0.0703 k per atom at 300 K.

| T (K) | γ = αBV/Cv | α along a (10⁻⁶/K) | along b | along c | α volume | Volume over the static one (%) | Cp (J/(K mol of atoms)) |
| --- | --- | --- | --- | --- | --- | --- | --- |
| 30 | 1.156 | 1.21 | 1.17 | 2.93 | 5.37 | 1.673 | 1.240 |
| 40 | 1.215 | 2.73 | 2.69 | 5.09 | 10.43 | 1.681 | 2.289 |
| 50 | 1.282 | 4.55 | 4.49 | 7.56 | 16.41 | 1.694 | 3.418 |
| 75 | 1.362 | 9.25 | 9.11 | 13.51 | 31.55 | 1.755 | 6.200 |
| 100 | 1.353 | 13.46 | 13.26 | 17.85 | 44.05 | 1.850 | 8.738 |
| 125 | 1.314 | 16.96 | 16.72 | 20.77 | 53.64 | 1.973 | 10.992 |
| 150 | 1.269 | 19.79 | 19.52 | 22.78 | 60.95 | 2.116 | 12.966 |
| 200 | 1.194 | 23.83 | 23.53 | 25.28 | 70.97 | 2.448 | 16.141 |
| 250 | 1.142 | 26.40 | 26.08 | 26.73 | 77.19 | 2.820 | 18.466 |
| 300 | 1.106 | 28.09 | 27.76 | 27.66 | 81.24 | 3.216 | 20.170 |
| 350 | 1.082 | 29.24 | 28.90 | 28.28 | 83.99 | 3.630 | 21.439 |
| 400 | 1.064 | 30.05 | 29.71 | 28.72 | 85.92 | 4.055 | 22.407 |
| 450 | 1.052 | 30.64 | 30.29 | 29.04 | 87.33 | 4.488 | 23.166 |
| 500 | 1.042 | 31.07 | 30.72 | 29.27 | 88.37 | 4.928 | 23.777 |
| 600 | 1.029 | 31.67 | 31.32 | 29.59 | 89.80 | 5.819 | 24.708 |
| 700 | 1.021 | 32.04 | 31.69 | 29.80 | 90.69 | 6.722 | 25.400 |

Under 30 K the mesh is too coarse for the few modes that count. By 800 K the strain from warming has passed 1.7% in the mean or 3% in one direction, and a theory of first order gives no value.

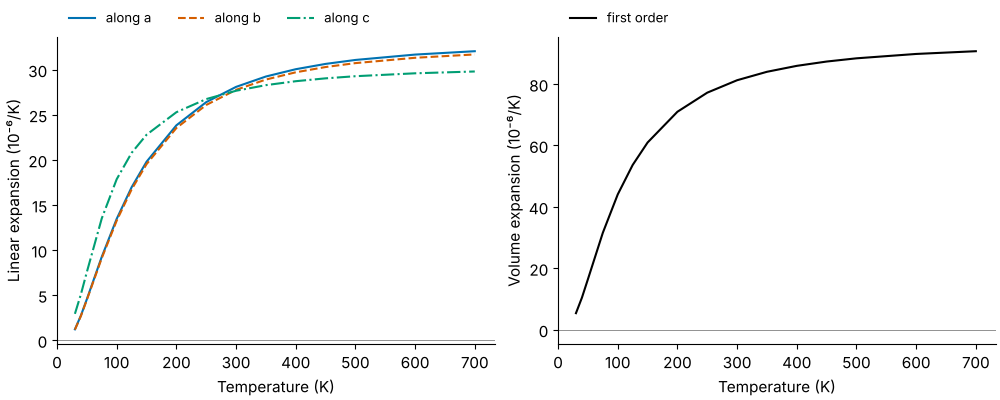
The coefficients of thermal expansion of F2, along the conventional cell's axes to first order (left) and of its volume (right). The first-order curves end before the strain from warming passes 1.7% in the mean or 3% in one direction.

#### The quasi-harmonic approximation over volume

At each of these volumes the cell's shape and the atoms were relaxed in the static potential, and the phonons were calculated again. Energies are in meV per atom, the static one being measured from the static minimum.

| Change (%) | Volume (Å³/atom) | Static energy | Static pressure (GPa) | Lowest mode (THz) | Mean (THz) | Phonons' free energy at 0 K | 300 K | 600 K | 900 K | In the fit |
| --- | --- | --- | --- | --- | --- | --- | --- | --- | --- | --- |
| −3.5 | 11.123 | 1.84 | 1.517 | 0.10 | 10.364 | 64.29 | 34.92 | −54.26 | −180.57 | yes |
| −2.0 | 11.296 | 0.58 | 0.823 | 0.07 | 10.245 | 63.56 | 33.59 | −56.64 | −184.05 | yes |
| −1.0 | 11.411 | 0.14 | 0.398 | 0.07 | 10.168 | 63.08 | 32.71 | −58.22 | −186.37 | yes |
| 0.0 | 11.527 | 0.00 | 0.000 | 0.03 | 10.093 | 62.61 | 31.82 | −59.82 | −188.72 | yes |
| 1.0 | 11.642 | 0.14 | −0.371 | 0.03 | 10.020 | 62.16 | 30.94 | −61.41 | −191.05 | yes |
| 2.0 | 11.757 | 0.53 | −0.717 | 0.06i | 9.950 | 61.72 | 30.07 | −63.00 | −193.39 | no |
| 3.5 | 11.930 | 1.56 | −1.192 | 0.09i | 9.847 | 61.08 | 28.76 | −65.40 | −196.92 | no |
| 5.0 | 12.103 | 3.09 | −1.619 | 0.09i | 9.749 | 60.48 | 27.48 | −67.75 | −200.38 | no |
| 7.0 | 12.333 | 5.79 | −2.119 | 0.13i | 9.626 | 59.71 | 25.78 | −70.90 | −205.03 | no |
| 9.5 | 12.622 | 10.09 | −2.649 | 0.20i | 9.481 | 58.82 | 23.65 | −74.88 | −210.93 | no |

Modes that are imaginary or under 0.1 THz are left out of the sums, and take their entropy with them. So the fit uses the longest run of volumes round the static one in which a real lowest mode keeps a third of its frequency, the share that is left out changes by under 0.05%, the cell relaxed, and the results lie on smooth curves.

Fewer than five volumes remain, or the least free energy lies outside them even at 0 K, so this route gives no value.

#### Error bars

The first-order calculation was repeated with a supercell of 216 atoms, a mesh of 6×6×4 and strains of ±1.0%. Its lowest mode is 0.91i THz. At 300 K the two runs give the following.

| Run | α along a (10⁻⁶/K) | along b | along c | α volume | γ = αBV/Cv | Static B (GPa) | Cp (J/(K mol of atoms)) | Entropy (J/(K mol of atoms)) |
| --- | --- | --- | --- | --- | --- | --- | --- | --- |
| Main | 28.09 | 27.76 | 27.66 | 81.24 | 1.11 | 38.42 | 20.17 | 21.30 |
| Repeated | 28.64 | 28.27 | 27.04 | 81.78 | 1.11 | 38.42 | 20.17 | 21.30 |

The potential was tested against r²SCAN+rVV10 in a cell of 54 atoms of F2, at rest and with every atom moved at random by about 0.06 Å along each axis, one way and then the opposite way. The part of the forces that changes sign is harmonic, and the part that keeps its sign is anharmonic.

| Part | DFT's rms force (eV/Å) | The potential's over DFT's, by least squares | Rms miss |
| --- | --- | --- | --- |
| Harmonic | 1.1465 | 1.00 | 3% |
| Anharmonic | 0.3192 | 0.99 | 3% |

Scaling each set of constants to match DFT gives a further row. The expansion goes as the cubic constants over the square of the harmonic ones, γ as their plain ratio, B as the harmonic ones, and the entropy as −1.5R times their logarithm.

| Value | Source | Arithmetic | Change |
| --- | --- | --- | --- |
| Volume expansion, first order (10⁻⁶/K) | supercell, mesh and strain | 81.78 − 81.24 | 0.54 |
| Volume expansion, first order (10⁻⁶/K) | the potential against DFT | 81.24 × (1.00²/0.99 − 1) | 0.82 |
| Grüneisen parameter, αBV/Cv | supercell, mesh and strain | 1.11 − 1.11 | 0.00 |
| Grüneisen parameter, αBV/Cv | the potential against DFT | 1.11 × (1.00/0.99 − 1) | 0.01 |
| Cp (J/(K mol of atoms)) | supercell, mesh and strain | 20.17 − 20.17 | 0.00 |
| Cp (J/(K mol of atoms)) | the expansion's bar | 2 × 0.98/81.24 × 0.58, which is Cp − Cv | 0.01 |
| Vibrational entropy (J/(K mol of atoms)) | supercell, mesh and strain | 21.30 − 21.30 | 0.00 |
| Vibrational entropy (J/(K mol of atoms)) | the potential against DFT | 1.5R × ln 1.00 | 0.00 |
| Static bulk modulus (GPa) | supercell, mesh and strain | 38.42 − 38.42 | 0.00 |
| Static bulk modulus (GPa) | the potential against DFT | 38.42 × (1/1.00 − 1) | 0.00 |

A value's bar is the root of the sum of the squares of its changes, and at least one in the last place that is printed.

### The polymorph's values

| At 300 K | Value | Error bar | The bar covers |
| --- | --- | --- | --- |
| Volume expansion, first order (10⁻⁶/K) | 81.2 | ±1.0 | supercell, mesh and strain; the potential against DFT |
| Grüneisen parameter, αBV/Cv | 1.11 | ±0.01 | supercell, mesh and strain; the potential against DFT |
| Cp (J/(K mol of atoms)) | 20.17 | ±0.01 | supercell, mesh and strain; the expansion's bar |
| Vibrational entropy (J/(K mol of atoms)) | 21.30 | ±0.01 | supercell, mesh and strain; the potential against DFT |
| Static bulk modulus (GPa) | 38.4 | ±0.1 | supercell, mesh and strain; the potential against DFT |
| Cp (J/(g K)) | 0.998 | ±0.001 | supercell, mesh and strain; the expansion's bar |
| Debye temperature of the hot limit, from the mean square frequency (K) | 728 | not calculated | nothing |

The linear expansion of F2 at 300 K, to first order and in 10⁻⁶/K, is:

| Run | Along a | Along b | Along c | Least principal value | Middle | Greatest |
| --- | --- | --- | --- | --- | --- | --- |
| Main | 28.1 | 27.8 | 27.7 | 24.3 | 27.8 | 29.2 |
| Repeated with other settings | 28.6 | 28.3 | 27.0 | 24.2 | 28.3 | 29.3 |

As a test, six supercells were drawn from the harmonic phonons' own distribution of displacements, with zero-point motion. This is the rms force that the harmonic constants miss in them, as a share of the whole, at the first of 100, 300 and 600 K where it passes 40%. A large share need not shift an element's mean frequency much.

| T (K) | All atoms of F2 | Li | F | Na | Si | Ti |
| --- | --- | --- | --- | --- | --- | --- |
| 300 | 28% | 48% | 28% | 41% | 21% | 25% |

No bar covers anharmonicity beyond the quasi-harmonic level or the functional's error. The test against DFT enters only as overall ratios of the forces in a fixed cell, and strains nothing, so the potential's error can be far over these bars, most of all in the bulk modulus. For F2 the route over volume gave too little to compare with, so the expansion's bar lacks the two theories' difference, which may be its largest part. For Li in F2 48% of the rms force isn't harmonic at 300 K, so that element's motion is rough from there. No separate long-range electric term is added to the phonons, so the splitting of longitudinal from transverse optical modes is missing at Γ and rough near it. Values above room temperature assume that the phase survives.

## Inelastic neutron scattering of polymorph F2

The phonons here are calculated in the learned interatomic potential that was used for the structure search.

A neutron that creates a phonon loses that phonon's energy, so the scattering at each momentum transfer Q maps the spectrum. For one mode of angular frequency ω and eigenvector e, the strength is |Σ b·exp(−Q·U·Q/2)·(Q·e)/√m|²·(n + 1)·ħ/(2ω). Σ runs over the primitive cell's N atoms, b is the natural element's coherent scattering length in pymatgen's table, U the atom's mean square displacement, m its mass and n the mode's occupation. The dynamical matrix is taken at Q with the atoms' positions in its phases, so e already holds the phase factor through which the atoms interfere. S(Q, E) is the sum of the strengths in an energy bin, averaged over the directions of Q, and divided by N and by the bin's width. Modes under 0.1 THz are left out.

Polymorph F2's values are those of ordering S19 (C2, 54 atoms) alone. It stands for 98% of the weight at 300 K, which is its own and that of any other orderings that weren't calculated and are assigned to it. It is periodic, so disorder among the sites isn't included.

### Polymorph F2

The phonons are the learned potential's, from a supercell of 594 atoms. In each of 40 shells of Q, 0.25 1/Å thick, 100 vectors were drawn at random. The table gives S(Q, E) in thousandths of fm² per meV and atom, averaged over ranges of Q in 1/Å. Empty rows are skipped. Below the optical modes the scattering comes from few of the vectors, and is the least sure. Warming fills the low modes, but its thermal factor also weakens every one-phonon line, so the warm spectrum can lie under the cold one at high energies.

| Energy (meV) | 20 K, Q 0 to 2 | 20 K, Q 2 to 4 | 20 K, Q 4 to 6 | 20 K, Q 6 to 8 | 20 K, Q 8 to 10 | 300 K, Q 2 to 10 |
| --- | --- | --- | --- | --- | --- | --- |
| 0.0 to 2.6 | 0.6 | 2.8 | 7.0 | 26.9 | 44.1 | 103.7 |
| 2.6 to 5.2 | 0.4 | 6.3 | 24.4 | 41.2 | 55.3 | 110.5 |
| 5.2 to 7.8 | 1.2 | 16.6 | 50.1 | 89.9 | 154.4 | 177.2 |
| 7.8 to 10.4 | 2.8 | 47.1 | 113.2 | 172.2 | 294.9 | 285.2 |
| 10.4 to 13.0 | 2.2 | 34.3 | 80.1 | 123.7 | 203.3 | 161.7 |
| 13.0 to 15.6 | 2.8 | 48.8 | 115.8 | 173.0 | 283.1 | 192.9 |
| 15.6 to 18.2 | 2.6 | 38.0 | 83.9 | 141.8 | 213.3 | 134.2 |
| 18.2 to 20.8 | 1.1 | 10.2 | 22.6 | 39.4 | 64.0 | 34.0 |
| 20.8 to 23.4 | 2.4 | 23.0 | 58.2 | 100.5 | 142.6 | 74.2 |
| 23.4 to 26.0 | 2.0 | 14.6 | 35.8 | 63.4 | 86.4 | 43.2 |
| 26.0 to 28.6 | 1.5 | 9.3 | 26.0 | 44.3 | 59.4 | 28.6 |
| 28.6 to 31.3 | 0.7 | 4.8 | 12.8 | 22.7 | 28.9 | 13.6 |
| 31.3 to 33.9 | 1.3 | 8.7 | 23.0 | 37.6 | 52.3 | 22.3 |
| 33.9 to 36.5 | 2.8 | 18.6 | 47.3 | 85.8 | 114.3 | 47.2 |
| 36.5 to 39.1 | 1.5 | 8.5 | 22.1 | 37.6 | 55.3 | 21.6 |
| 39.1 to 41.7 | 1.5 | 5.8 | 14.5 | 28.3 | 41.1 | 15.1 |
| 41.7 to 44.3 | 1.1 | 5.5 | 13.9 | 26.4 | 35.5 | 13.8 |
| 44.3 to 46.9 | 1.1 | 3.7 | 10.5 | 18.0 | 26.5 | 9.8 |
| 46.9 to 49.5 | 1.2 | 4.4 | 12.5 | 21.3 | 29.8 | 11.2 |
| 49.5 to 52.1 | 1.5 | 5.4 | 15.4 | 27.6 | 36.3 | 13.7 |
| 52.1 to 54.7 | 1.4 | 6.3 | 16.7 | 30.9 | 40.2 | 14.9 |
| 54.7 to 57.3 | 0.2 | 1.5 | 3.5 | 7.3 | 8.6 | 3.3 |
| 57.3 to 59.9 | 0.5 | 2.8 | 9.3 | 15.6 | 20.8 | 7.8 |
| 59.9 to 62.5 | 0.8 | 7.0 | 18.9 | 34.5 | 48.8 | 17.5 |
| 62.5 to 65.1 | 0.9 | 8.1 | 21.4 | 34.7 | 51.4 | 18.5 |
| 65.1 to 67.7 | 0.6 | 4.0 | 11.1 | 18.8 | 29.3 | 10.0 |
| 70.3 to 72.9 | 0.0 | 0.4 | 0.9 | 1.5 | 1.9 | 0.7 |
| 72.9 to 75.5 | 0.1 | 1.3 | 3.2 | 6.4 | 8.8 | 3.0 |
| 75.5 to 78.1 | 0.8 | 2.9 | 7.7 | 15.0 | 21.2 | 7.2 |
| 78.1 to 80.7 | 0.5 | 2.1 | 5.2 | 10.4 | 14.1 | 4.9 |
| 80.7 to 83.3 | 0.2 | 1.0 | 2.7 | 4.9 | 6.8 | 2.4 |
| 83.3 to 85.9 | 1.0 | 1.9 | 7.0 | 13.2 | 16.9 | 6.0 |
| 91.2 to 93.8 | 0.1 | 1.4 | 2.3 | 5.3 | 6.7 | 2.5 |
| 93.8 to 96.4 | 0.2 | 1.3 | 2.3 | 4.9 | 6.7 | 2.4 |
| 96.4 to 99.0 | 0.2 | 1.6 | 2.7 | 6.1 | 7.9 | 2.9 |
| 99.0 to 101.6 | 0.1 | 1.2 | 1.7 | 4.2 | 5.8 | 2.0 |
| 101.6 to 104.2 | 0.0 | 0.1 | 0.4 | 0.7 | 1.0 | 0.4 |

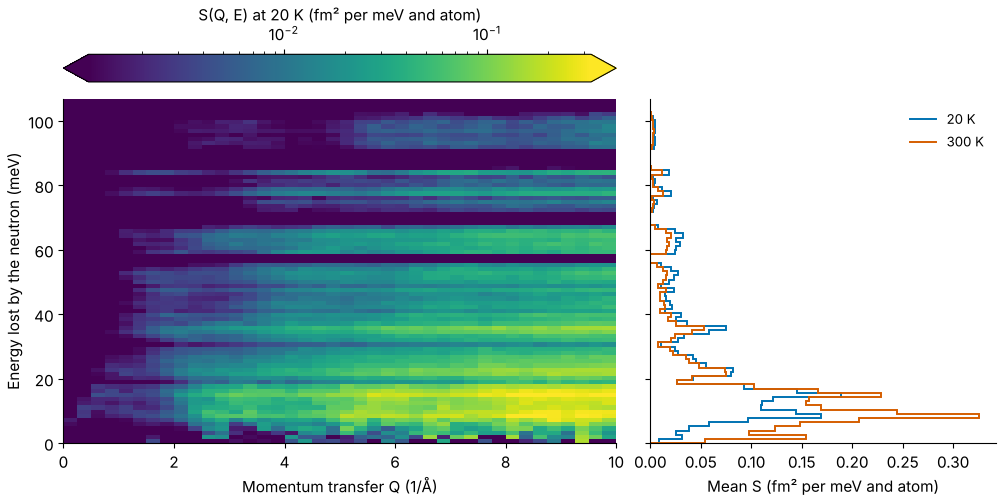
The coherent one-phonon scattering by a powder of F2 at 20 K (left, on a logarithmic scale), and its mean over Q from 2 to 10 1/Å at two temperatures (right). The speckle comes from sampling 100 vectors in each shell of Q.

These are the peaks of the mean spectrum at 20 K. A peak is a bin, 1.30 meV wide, that stands over three combined standard errors above the dip between it and any higher one. The search starts after the first bin that lies wholly above 0.1 THz, and at most the ten highest are listed.

| Energy (meV) | THz | S (fm² per meV and atom) | Standard error of S over ten batches of directions |
| --- | --- | --- | --- |
| 8.5 | 2.05 | 0.1691 | ±0.0054 |
| 15.0 | 3.62 | 0.1892 | ±0.0034 |
| 22.8 | 5.51 | 0.0822 | ±0.0011 |
| 35.8 | 8.66 | 0.0748 | ±0.0014 |
| 39.7 | 9.60 | 0.0304 | ±0.0007 |
| 42.3 | 10.23 | 0.0212 | ±0.0003 |
| 47.5 | 11.49 | 0.0231 | ±0.0002 |
| 52.7 | 12.75 | 0.0269 | ±0.0006 |
| 61.9 | 14.96 | 0.0293 | ±0.0004 |
| 64.5 | 15.59 | 0.0325 | ±0.0005 |

### Limits

As a test, six supercells were drawn from the harmonic phonons' own distribution of displacements, with zero-point motion. This is the rms force that the harmonic constants miss in them, as a share of the whole, at the first of 100, 300 and 600 K where it passes 40%. A large share need not shift an element's mean frequency much.

| T (K) | All atoms of F2 | Li | F | Na | Si | Ti |
| --- | --- | --- | --- | --- | --- | --- |
| 300 | 28% | 48% | 28% | 41% | 21% | 25% |

The bars cover the sampling alone. Incoherent scattering, absorption, scattering by several phonons and the modes' widths are left out, as is which Q and E an instrument can reach. For Li in F2 48% of the rms force isn't harmonic at 300 K, so that element's motion is rough from there. No separate long-range electric term is added to the phonons, so the splitting of longitudinal from transverse optical modes is missing at Γ and rough near it.

## Powder patterns and thermal motion of polymorph F2

DFT here is VASP in r²SCAN+rVV10.

The phonons here are calculated in the learned interatomic potential that was used for the structure search.

A powder pattern is how a laboratory would recognise the phase. The lines' places follow from the cell by Bragg's law, λ = 2d sin θ, and their strengths from the structure factor F = Σ f·exp(−2π² g·U·g)·exp(2πi g·r), summed over the atoms. Here g is the reciprocal vector of length 1/d, r an atom's place, U its tensor of mean square displacements, and f its scattering strength. For X-rays f starts at the atomic number and falls with sin θ/λ, and for neutrons it's a fixed length, which doesn't grow with the atomic number. Both come from standard tables for neutral, natural atoms. The wavelength is set to λ = 1.5406 Å (copper Kα₁) throughout.

Polymorph F2's values are those of ordering S19 (C2, 54 atoms) alone. It stands for 98% of the weight at 300 K, which is its own and that of any other orderings that weren't calculated and are assigned to it. It is periodic, so disorder among the sites isn't included.

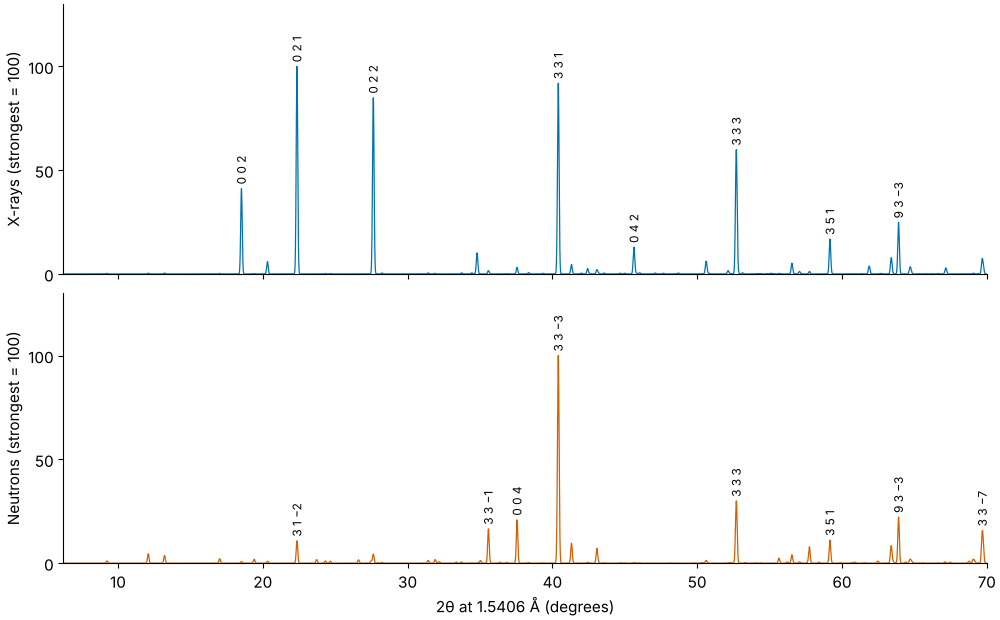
The calculated powder pattern of F2, for X-rays (top) and neutrons (bottom). Lines are given a full width of 0.12°, and some strong peaks are labelled, in the conventional cell of F2, by the reflection that adds the most at their top.

### Polymorph F2

DFT's static cell, in C2, has a = 14.948, b = 8.636 and c = 10.715 Å, with α = 90.0°, β = 117.7° and γ = 90.0°. The thermal strain comes from the learned potential's phonons in twelve strained cells. To first order it is the elastic compliance times Σ E·γ/V, where E is a mode's energy with its zero-point part, γ its Grüneisen tensor and V the volume. At 300 K that gives 1.17%, 1.16% and 1.01% along a, b and c. The cell then has a = 15.122, b = 8.736 and c = 10.823 Å, with α = 90.0°, β = 117.8° and γ = 90.0°, which is 3.3% larger in volume. The fractional coordinates are left as DFT's.

#### Thermal motion

An atom of mass m has U = Σ E·e·e*/(m·ω²), averaged over the mesh's wave vectors and summed over the branches, where E is a mode's energy with its zero-point part and e the atom's part of its eigenvector. These come from the learned potential's harmonic phonons, on a mesh of 8×8×6. A finite mesh misses a little of the longest waves' motion. At 300 K the distinct sites have the following, in Å², with B = 8π²U for the mean.

| Element and Wyckoff letter | x | y | z | Least U | Middle | Greatest | Mean U | B |
| --- | --- | --- | --- | --- | --- | --- | --- | --- |
| Li c | 0.1704 | 0.7541 | 0.4997 | 0.0145 | 0.0148 | 0.0286 | 0.0193 | 1.52 |
| Li c | 0.8372 | 0.5868 | 0.9998 | 0.0144 | 0.0146 | 0.0299 | 0.0196 | 1.55 |
| Li a | 0.5000 | 0.5758 | 0.0000 | 0.0143 | 0.0148 | 0.0295 | 0.0195 | 1.54 |
| Li b | 0.5000 | 0.7421 | 0.5000 | 0.0144 | 0.0148 | 0.0291 | 0.0194 | 1.53 |
| F c | 0.2669 | 0.7419 | 0.1102 | 0.0107 | 0.0144 | 0.0236 | 0.0162 | 1.28 |
| F c | 0.4260 | 0.6003 | 0.1105 | 0.0098 | 0.0152 | 0.0235 | 0.0161 | 1.28 |
| F c | 0.4180 | 0.9083 | 0.1093 | 0.0099 | 0.0144 | 0.0240 | 0.0161 | 1.27 |
| F c | 0.7517 | 0.4108 | 0.8874 | 0.0099 | 0.0153 | 0.0251 | 0.0168 | 1.32 |
| F c | 0.8979 | 0.2343 | 0.8872 | 0.0108 | 0.0153 | 0.0240 | 0.0167 | 1.32 |
| F c | 0.2379 | 0.6017 | 0.8885 | 0.0101 | 0.0164 | 0.0232 | 0.0165 | 1.31 |
| F c | 0.7259 | 0.5912 | 0.3973 | 0.0104 | 0.0152 | 0.0208 | 0.0154 | 1.22 |
| F c | 0.5824 | 0.7203 | 0.3972 | 0.0097 | 0.0161 | 0.0208 | 0.0155 | 1.23 |
| F c | 0.5897 | 0.4402 | 0.3961 | 0.0094 | 0.0151 | 0.0225 | 0.0157 | 1.24 |
| F c | 0.7456 | 0.4422 | 0.6001 | 0.0094 | 0.0142 | 0.0214 | 0.0150 | 1.18 |
| F c | 0.6064 | 0.5847 | 0.5999 | 0.0103 | 0.0144 | 0.0205 | 0.0151 | 1.19 |
| F c | 0.7482 | 0.7217 | 0.6011 | 0.0093 | 0.0149 | 0.0210 | 0.0151 | 1.19 |
| F c | 0.4403 | 0.2466 | 0.1015 | 0.0105 | 0.0143 | 0.0198 | 0.0149 | 1.18 |
| F c | 0.5825 | 0.1124 | 0.1022 | 0.0096 | 0.0149 | 0.0206 | 0.0150 | 1.19 |
| F c | 0.5783 | 0.3918 | 0.1023 | 0.0094 | 0.0141 | 0.0214 | 0.0150 | 1.18 |
| F c | 0.5651 | 0.0980 | 0.3880 | 0.0107 | 0.0152 | 0.0243 | 0.0167 | 1.32 |
| F c | 0.9047 | 0.7307 | 0.3894 | 0.0099 | 0.0161 | 0.0236 | 0.0165 | 1.30 |
| F c | 0.4177 | 0.9221 | 0.3895 | 0.0099 | 0.0154 | 0.0248 | 0.0167 | 1.32 |
| Na c | 0.9197 | 0.9166 | 0.2531 | 0.0135 | 0.0161 | 0.0188 | 0.0162 | 1.28 |
| Na c | 0.5869 | 0.9177 | 0.2523 | 0.0132 | 0.0161 | 0.0191 | 0.0162 | 1.28 |
| Na c | 0.7538 | 0.9157 | 0.7473 | 0.0136 | 0.0165 | 0.0173 | 0.0158 | 1.25 |
| Si c | 0.6662 | 0.5836 | 0.4989 | 0.0085 | 0.0086 | 0.0118 | 0.0097 | 0.76 |
| Si a | 0.5000 | 0.2499 | 0.0000 | 0.0086 | 0.0086 | 0.0119 | 0.0097 | 0.77 |
| Ti c | 0.8329 | 0.2500 | 0.9995 | 0.0086 | 0.0090 | 0.0126 | 0.0101 | 0.79 |
| Ti b | 0.0000 | 0.5826 | 0.5000 | 0.0085 | 0.0090 | 0.0126 | 0.0100 | 0.79 |

| T (K) | Mean U of Li | Mean U of F | Mean U of Na | Mean U of Si | Mean U of Ti |
| --- | --- | --- | --- | --- | --- |
| 0 | 0.0081 | 0.0042 | 0.0046 | 0.0021 | 0.0020 |
| 100 | 0.0101 | 0.0067 | 0.0067 | 0.0039 | 0.0039 |
| 200 | 0.0144 | 0.0111 | 0.0112 | 0.0067 | 0.0069 |
| 300 | 0.0195 | 0.0158 | 0.0160 | 0.0097 | 0.0101 |
| 400 | 0.0249 | 0.0207 | 0.0210 | 0.0127 | 0.0133 |
| 600 | 0.0362 | 0.0307 | 0.0312 | 0.0188 | 0.0197 |
| 900 | 0.0535 | 0.0457 | 0.0465 | 0.0280 | 0.0295 |

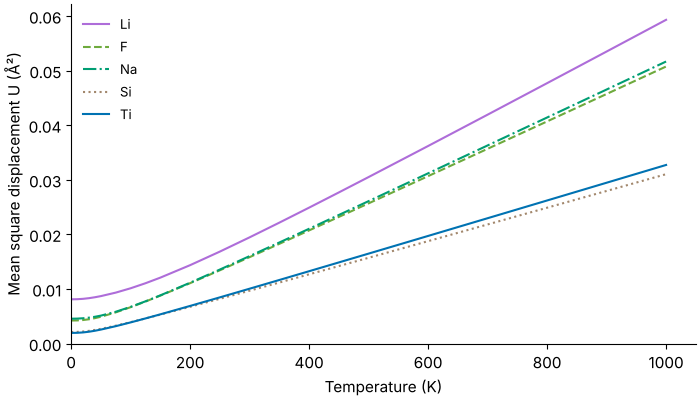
The harmonic mean square displacement along one direction in F2, averaged over directions and over each element's atoms. What remains at 0 K is zero-point motion.

#### The strongest X-ray line, worked through

For 0 0 2, d = 4.7854 Å, so 2θ = 18.53° and sin θ/λ = 0.1045 per Å. Each element's sum is over its atoms in the calculated cell of 54, and holds their phases and thermal factors.

| Element | f (electrons) | Sum, real part | Imaginary part |
| --- | --- | --- | --- |
| Li | 2.18 | 5.851 | 0.000 |
| F | 8.24 | 8.164 | 0.000 |
| Na | 9.69 | −5.925 | 0.000 |
| Si | 12.01 | 2.970 | 0.000 |
| Ti | 19.24 | 2.968 | 0.000 |

Adding f times each sum gives |F| = 115.4 electrons. The line's strength is |F|² times the number of equivalent reflections, 2, times the Lorentz and polarisation factor (1 + cos²2θ)/(sin²θ·cos θ) = 74.3. Neutrons have the same form without the factor 1 + cos²2θ.

#### Lines

From 2θ = 3.1° to 70°, 99 distinct reflections reach 1% of the strongest for X-rays or for neutrons. Reflections that overlap are listed apart.

| h k l | d (Å) | 2θ (°) | Equivalents | X-ray F (electrons) | X-ray strength (strongest = 100) | Neutron F (fm) | Neutron strength (strongest = 100) |
| --- | --- | --- | --- | --- | --- | --- | --- |
| 0 0 1 | 9.5709 | 9.23 | 2 | 4.6 | 0.7 | 9.2 | 1.9 |
| 2 0 −1 | 7.3144 | 12.09 | 2 | 6.0 | 0.6 | 20.0 | 5.2 |
| 1 1 0 | 7.3134 | 12.09 | 4 | 3.0 | 0.3 | 10.0 | 2.6 |
| 1 1 −1 | 6.6941 | 13.22 | 4 | 5.9 | 1.1 | 17.1 | 6.4 |
| 1 1 1 | 5.2051 | 17.02 | 4 | 6.0 | 0.6 | 16.8 | 3.7 |
| 0 0 2 | 4.7854 | 18.53 | 2 | 115.4 | 100.0 | 15.7 | 1.4 |
| 1 1 −2 | 4.5753 | 19.38 | 4 | 3.4 | 0.2 | 10.3 | 1.1 |
| 2 0 1 | 4.5701 | 19.41 | 2 | 6.8 | 0.3 | 20.5 | 2.2 |
| 0 2 0 | 4.3678 | 20.32 | 2 | 28.1 | 4.9 | 10.6 | 0.5 |
| 3 1 −1 | 4.3661 | 20.32 | 4 | 28.0 | 9.7 | 10.7 | 1.1 |
| 3 1 −2 | 3.9741 | 22.35 | 4 | 89.9 | 82.2 | 28.5 | 6.3 |
| 0 2 1 | 3.9736 | 22.36 | 4 | 89.8 | 82.1 | 28.5 | 6.3 |
| 3 1 0 | 3.9705 | 22.37 | 4 | 90.1 | 82.4 | 28.7 | 6.4 |
| 2 2 −1 | 3.7501 | 23.71 | 4 | 2.0 | 0.0 | 12.0 | 1.0 |
| 4 0 −1 | 3.7476 | 23.72 | 2 | 3.9 | 0.1 | 24.0 | 2.0 |
| 2 2 0 | 3.6567 | 24.32 | 4 | 8.5 | 0.6 | 16.8 | 1.9 |
| 2 0 −3 | 3.6075 | 24.66 | 2 | 8.3 | 0.3 | 18.5 | 1.1 |
| 2 2 −2 | 3.3470 | 26.61 | 4 | 0.7 | 0.0 | 22.2 | 2.7 |
| 1 1 −3 | 3.2435 | 27.48 | 4 | 3.8 | 0.1 | 18.6 | 1.8 |
| 3 1 −3 | 3.2273 | 27.62 | 4 | 104.8 | 71.6 | 22.5 | 2.6 |
| 0 2 2 | 3.2261 | 27.63 | 4 | 104.7 | 71.4 | 22.5 | 2.6 |
| 3 1 1 | 3.2234 | 27.65 | 4 | 104.6 | 71.2 | 22.3 | 2.6 |
| 1 3 0 | 2.8452 | 31.42 | 4 | 9.1 | 0.4 | 18.4 | 1.4 |
| 5 1 −1 | 2.8023 | 31.91 | 4 | 0.9 | 0.0 | 22.3 | 2.0 |
| 2 2 2 | 2.6025 | 34.43 | 4 | 18.3 | 1.4 | 7.8 | 0.2 |
| 3 1 −4 | 2.5774 | 34.78 | 4 | 46.9 | 8.7 | 5.5 | 0.1 |
| 0 2 3 | 2.5763 | 34.80 | 4 | 47.0 | 8.8 | 5.5 | 0.1 |
| 3 1 2 | 2.5744 | 34.82 | 4 | 46.8 | 8.7 | 5.4 | 0.1 |
| 1 3 −2 | 2.5599 | 35.02 | 4 | 5.7 | 0.1 | 20.6 | 1.4 |
| 3 3 −1 | 2.5214 | 35.58 | 4 | 26.7 | 2.7 | 77.1 | 19.1 |
| 6 0 −2 | 2.5204 | 35.59 | 2 | 25.8 | 1.3 | 77.7 | 9.7 |
| 0 0 4 | 2.3927 | 37.56 | 2 | 67.9 | 7.7 | 157.3 | 36.1 |
| 3 3 −3 | 2.2314 | 40.39 | 4 | 152.5 | 66.4 | 197.7 | 100.0 |
| 6 0 −4 | 2.2313 | 40.39 | 2 | 178.0 | 45.2 | 99.2 | 12.6 |
| 3 3 1 | 2.2301 | 40.41 | 4 | 178.4 | 90.8 | 99.6 | 25.3 |
| 6 0 0 | 2.2287 | 40.44 | 2 | 152.5 | 33.1 | 198.1 | 50.1 |
| 0 4 0 | 2.1839 | 41.31 | 2 | 52.7 | 3.8 | 68.1 | 5.7 |
| 6 2 −2 | 2.1830 | 41.32 | 4 | 52.0 | 7.4 | 67.2 | 11.1 |
| 0 4 1 | 2.1292 | 42.42 | 4 | 29.1 | 2.2 | 10.9 | 0.3 |
| 6 2 −3 | 2.1289 | 42.42 | 4 | 29.4 | 2.2 | 10.7 | 0.3 |
| 6 2 −1 | 2.1278 | 42.45 | 4 | 29.5 | 2.2 | 10.7 | 0.3 |
| 3 1 −5 | 2.0993 | 43.05 | 4 | 26.9 | 1.8 | 43.8 | 4.4 |
| 0 2 4 | 2.0985 | 43.07 | 4 | 27.3 | 1.8 | 44.1 | 4.4 |
| 3 1 3 | 2.0972 | 43.10 | 4 | 27.1 | 1.8 | 44.1 | 4.4 |
| 6 2 −4 | 1.9870 | 45.62 | 4 | 71.8 | 11.2 | 9.5 | 0.2 |
| 0 4 2 | 1.9868 | 45.62 | 4 | 72.2 | 11.3 | 9.3 | 0.2 |
| 6 2 0 | 1.9852 | 45.66 | 4 | 71.7 | 11.1 | 9.2 | 0.2 |
| 6 2 −5 | 1.8026 | 50.60 | 4 | 56.8 | 5.6 | 20.7 | 0.7 |
| 0 4 3 | 1.8021 | 50.61 | 4 | 57.1 | 5.6 | 21.0 | 0.8 |
| 6 2 1 | 1.8006 | 50.66 | 4 | 57.1 | 5.6 | 20.9 | 0.8 |
| 3 1 −6 | 1.7539 | 52.11 | 4 | 29.4 | 1.4 | 8.9 | 0.1 |
| 0 2 5 | 1.7532 | 52.13 | 4 | 29.7 | 1.4 | 8.6 | 0.1 |
| 3 1 4 | 1.7523 | 52.16 | 4 | 29.3 | 1.4 | 9.1 | 0.1 |
| 6 0 −6 | 1.7365 | 52.67 | 2 | 236.1 | 43.7 | 151.4 | 18.6 |
| 3 3 −5 | 1.7362 | 52.68 | 4 | 114.6 | 20.6 | 19.9 | 0.6 |
| 3 3 3 | 1.7350 | 52.72 | 4 | 237.4 | 88.2 | 152.2 | 37.5 |
| 6 0 2 | 1.7341 | 52.75 | 2 | 115.3 | 10.4 | 20.4 | 0.3 |
| 7 3 −2 | 1.7317 | 52.82 | 4 | 28.3 | 1.2 | 2.2 | 0.0 |
| 3 5 −1 | 1.6508 | 55.63 | 4 | 11.8 | 0.2 | 31.3 | 1.5 |
| 6 4 −2 | 1.6505 | 55.64 | 4 | 11.2 | 0.2 | 30.7 | 1.4 |
| 9 1 −3 | 1.6500 | 55.66 | 4 | 11.2 | 0.2 | 31.0 | 1.4 |
| 3 5 −2 | 1.6269 | 56.52 | 4 | 8.3 | 0.1 | 33.2 | 1.6 |
| 6 4 −3 | 1.6267 | 56.53 | 4 | 7.7 | 0.1 | 33.5 | 1.6 |
| 3 5 0 | 1.6266 | 56.53 | 4 | 55.8 | 4.2 | 23.2 | 0.8 |
| 9 1 −4 | 1.6264 | 56.54 | 4 | 56.1 | 4.2 | 23.8 | 0.8 |
| 6 4 −1 | 1.6262 | 56.55 | 4 | 55.9 | 4.2 | 23.5 | 0.8 |
| 9 1 −2 | 1.6257 | 56.57 | 4 | 7.9 | 0.1 | 33.5 | 1.6 |
| 6 2 −6 | 1.6136 | 57.03 | 4 | 29.8 | 1.2 | 17.0 | 0.4 |
| 0 4 4 | 1.6130 | 57.05 | 4 | 30.2 | 1.2 | 17.2 | 0.4 |
| 6 2 2 | 1.6117 | 57.10 | 4 | 29.9 | 1.2 | 17.1 | 0.4 |
| 0 0 6 | 1.5951 | 57.75 | 2 | 68.0 | 2.9 | 138.7 | 13.5 |
| 3 5 −3 | 1.5608 | 59.15 | 4 | 27.1 | 0.9 | 34.6 | 1.6 |
| 6 4 −4 | 1.5607 | 59.15 | 4 | 27.2 | 0.9 | 34.9 | 1.6 |
| 9 1 −5 | 1.5606 | 59.16 | 4 | 103.9 | 13.0 | 60.6 | 5.0 |
| 3 5 1 | 1.5603 | 59.17 | 4 | 105.2 | 13.3 | 61.8 | 5.2 |
| 6 4 0 | 1.5599 | 59.18 | 4 | 105.2 | 13.3 | 61.4 | 5.1 |
| 9 1 −1 | 1.5592 | 59.21 | 4 | 27.2 | 0.9 | 34.7 | 1.6 |
| 3 1 −7 | 1.4989 | 61.85 | 4 | 55.4 | 3.3 | 5.3 | 0.0 |
| 0 2 6 | 1.4983 | 61.87 | 4 | 55.8 | 3.4 | 5.7 | 0.0 |
| 3 1 5 | 1.4977 | 61.90 | 4 | 56.0 | 3.4 | 5.7 | 0.0 |
| 9 1 −6 | 1.4664 | 63.38 | 4 | 79.8 | 6.6 | 59.2 | 4.3 |
| 3 5 2 | 1.4659 | 63.40 | 4 | 80.0 | 6.6 | 59.2 | 4.3 |
| 6 4 1 | 1.4654 | 63.43 | 4 | 80.6 | 6.7 | 60.0 | 4.4 |
| 0 6 0 | 1.4559 | 63.89 | 2 | 202.3 | 20.8 | 148.4 | 13.3 |
| 9 3 −3 | 1.4554 | 63.91 | 4 | 201.6 | 41.3 | 148.3 | 26.5 |
| 6 2 −7 | 1.4401 | 64.67 | 4 | 58.9 | 3.4 | 33.5 | 1.3 |
| 0 4 5 | 1.4395 | 64.70 | 4 | 59.8 | 3.5 | 34.5 | 1.4 |
| 6 2 3 | 1.4384 | 64.76 | 4 | 59.6 | 3.5 | 34.0 | 1.4 |
| 0 6 2 | 1.3929 | 67.15 | 4 | 53.7 | 2.6 | 6.5 | 0.0 |
| 9 3 −5 | 1.3928 | 67.15 | 4 | 54.3 | 2.7 | 7.3 | 0.1 |
| 9 3 −1 | 1.3919 | 67.20 | 4 | 53.8 | 2.6 | 6.3 | 0.0 |
| 7 3 2 | 1.3636 | 68.79 | 4 | 3.6 | 0.0 | 31.3 | 1.1 |
| 6 4 −6 | 1.3592 | 69.05 | 4 | 10.6 | 0.1 | 34.4 | 1.3 |
| 3 5 −5 | 1.3591 | 69.05 | 4 | 10.2 | 0.1 | 33.3 | 1.2 |
| 9 1 1 | 1.3575 | 69.14 | 4 | 10.1 | 0.1 | 33.8 | 1.2 |
| 6 0 −8 | 1.3487 | 69.66 | 2 | 10.5 | 0.0 | 76.4 | 3.1 |
| 3 3 −7 | 1.3485 | 69.67 | 4 | 135.6 | 15.6 | 125.4 | 16.8 |
| 3 3 5 | 1.3476 | 69.72 | 4 | 10.9 | 0.1 | 77.2 | 6.4 |
| 6 0 4 | 1.3470 | 69.76 | 2 | 136.7 | 7.9 | 126.7 | 8.6 |

### Limits

As a test, six supercells were drawn from the harmonic phonons' own distribution of displacements, with zero-point motion. This is the rms force that the harmonic constants miss in them, as a share of the whole, at the first of 100, 300 and 600 K where it passes 40%. A large share need not shift an element's mean frequency much.

| T (K) | All atoms of F2 | Li | F | Na | Si | Ti |
| --- | --- | --- | --- | --- | --- | --- |
| 300 | 28% | 48% | 28% | 41% | 21% | 25% |

Texture, absorption, anomalous scattering and diffuse scattering are left out. Each ordering is periodic, so lines that come only from its order would be weaker, broader or absent in a disordered sample. For Li in F2 48% of the rms force isn't harmonic at 300 K, so that element's motion is rough from there. No separate long-range electric term is added to the phonons, so the splitting of longitudinal from transverse optical modes is missing at Γ and rough near it.

## Local structure and the atoms' vibrations of polymorph F2

The phonons here are calculated in the learned interatomic potential that was used for the structure search.

Total scattering and X-ray absorption fine structure see distances between atoms, blurred by vibration. Neighbours tend to move together, so the blur is less than their separate motions would give. For two atoms joined by the unit vector d, the mean square relative displacement is σ² = d·U₁·d + d·U₂·d − 2⟨(d·u₁)(d·u₂)⟩, where U is an atom's own mean square displacement and the last term is summed over all the phonons with their phases.

Polymorph F2's values are those of ordering S19 (C2, 54 atoms) alone. It stands for 98% of the weight at 300 K, which is its own and that of any other orderings that weren't calculated and are assigned to it. It is periodic, so disorder among the sites isn't included.

### Polymorph F2

The phonons are the learned potential's, from a supercell of 594 atoms and a mesh of 8×8×6 wave vectors. Distances are those of its static structure, with no thermal expansion.

#### Near contacts

Each row is a set of contacts that symmetry makes equal, in the first shell of its two elements. Two elements are listed if their shortest distance is within 1.25 times the larger of their nearest-neighbour distances. A shell ends at the widest gap in their distances that begins within 1.35 times the shortest. σ² is in Å². The last column is the share of the two atoms' separate motion at 300 K that their moving together removes.

| Pair | Length (Å) | In the primitive cell | σ² at 20 K | σ² at 100 K | σ² at 200 K | σ² at 300 K | σ² at 450 K | σ² at 600 K | Correlation |
| --- | --- | --- | --- | --- | --- | --- | --- | --- | --- |
| Li–F | 1.973 | 2 | 0.0094 | 0.0099 | 0.0122 | 0.0155 | 0.0213 | 0.0273 | 52% |
| Li–F | 1.975 | 2 | 0.0094 | 0.0100 | 0.0123 | 0.0156 | 0.0214 | 0.0275 | 52% |
| Li–F | 1.976 | 2 | 0.0094 | 0.0100 | 0.0123 | 0.0157 | 0.0214 | 0.0276 | 54% |
| Li–F | 1.981 | 2 | 0.0101 | 0.0108 | 0.0136 | 0.0175 | 0.0242 | 0.0312 | 47% |
| Li–F | 1.983 | 2 | 0.0101 | 0.0108 | 0.0137 | 0.0176 | 0.0244 | 0.0315 | 50% |
| Li–F | 1.986 | 2 | 0.0097 | 0.0103 | 0.0128 | 0.0165 | 0.0226 | 0.0292 | 48% |
| Li–F | 1.987 | 2 | 0.0102 | 0.0109 | 0.0138 | 0.0179 | 0.0248 | 0.0321 | 46% |
| Li–F | 1.987 | 2 | 0.0097 | 0.0103 | 0.0129 | 0.0165 | 0.0227 | 0.0292 | 48% |
| Li–F | 1.991 | 2 | 0.0098 | 0.0104 | 0.0130 | 0.0167 | 0.0231 | 0.0298 | 50% |
| Li–F | 2.001 | 2 | 0.0104 | 0.0113 | 0.0145 | 0.0190 | 0.0264 | 0.0342 | 44% |
| Li–F | 2.004 | 2 | 0.0105 | 0.0114 | 0.0148 | 0.0193 | 0.0269 | 0.0349 | 46% |
| Li–F | 2.005 | 2 | 0.0106 | 0.0115 | 0.0148 | 0.0194 | 0.0270 | 0.0350 | 45% |
| Li–F | 2.009 | 2 | 0.0101 | 0.0109 | 0.0140 | 0.0181 | 0.0251 | 0.0325 | 45% |
| Li–F | 2.009 | 2 | 0.0106 | 0.0116 | 0.0150 | 0.0196 | 0.0274 | 0.0355 | 43% |
| Li–F | 2.012 | 2 | 0.0108 | 0.0117 | 0.0152 | 0.0199 | 0.0279 | 0.0361 | 40% |
| Li–F | 2.013 | 2 | 0.0102 | 0.0110 | 0.0141 | 0.0184 | 0.0255 | 0.0330 | 45% |
| Li–F | 2.014 | 2 | 0.0103 | 0.0111 | 0.0142 | 0.0185 | 0.0257 | 0.0333 | 47% |
| Li–F | 2.014 | 2 | 0.0108 | 0.0118 | 0.0153 | 0.0201 | 0.0281 | 0.0365 | 40% |
| Na–F | 2.258 | 2 | 0.0058 | 0.0065 | 0.0088 | 0.0118 | 0.0167 | 0.0218 | 55% |
| Na–F | 2.275 | 2 | 0.0062 | 0.0069 | 0.0096 | 0.0130 | 0.0184 | 0.0241 | 54% |
| Na–F | 2.275 | 2 | 0.0061 | 0.0068 | 0.0094 | 0.0127 | 0.0181 | 0.0236 | 53% |
| Na–F | 2.286 | 2 | 0.0063 | 0.0071 | 0.0099 | 0.0135 | 0.0192 | 0.0251 | 52% |
| Na–F | 2.287 | 2 | 0.0063 | 0.0071 | 0.0100 | 0.0135 | 0.0192 | 0.0251 | 52% |
| Na–F | 2.290 | 2 | 0.0063 | 0.0071 | 0.0100 | 0.0135 | 0.0193 | 0.0252 | 49% |
| Na–F | 2.291 | 2 | 0.0061 | 0.0070 | 0.0099 | 0.0134 | 0.0191 | 0.0250 | 47% |
| Na–F | 2.292 | 2 | 0.0062 | 0.0071 | 0.0101 | 0.0138 | 0.0197 | 0.0258 | 49% |
| Na–F | 2.303 | 2 | 0.0062 | 0.0072 | 0.0104 | 0.0141 | 0.0202 | 0.0265 | 46% |
| Na–F | 2.311 | 2 | 0.0067 | 0.0077 | 0.0110 | 0.0151 | 0.0216 | 0.0283 | 47% |
| Na–F | 2.314 | 2 | 0.0065 | 0.0076 | 0.0110 | 0.0152 | 0.0217 | 0.0285 | 44% |
| Na–F | 2.317 | 2 | 0.0064 | 0.0075 | 0.0109 | 0.0149 | 0.0214 | 0.0280 | 46% |
| Na–F | 2.319 | 2 | 0.0068 | 0.0079 | 0.0115 | 0.0158 | 0.0226 | 0.0297 | 45% |
| Na–F | 2.328 | 2 | 0.0069 | 0.0081 | 0.0117 | 0.0161 | 0.0232 | 0.0304 | 46% |
| Na–F | 2.330 | 2 | 0.0068 | 0.0081 | 0.0121 | 0.0167 | 0.0240 | 0.0315 | 44% |
| Na–F | 2.338 | 2 | 0.0069 | 0.0083 | 0.0124 | 0.0172 | 0.0248 | 0.0326 | 43% |
| Na–F | 2.348 | 2 | 0.0070 | 0.0084 | 0.0126 | 0.0175 | 0.0253 | 0.0332 | 42% |
| Na–F | 2.362 | 2 | 0.0073 | 0.0089 | 0.0135 | 0.0189 | 0.0273 | 0.0359 | 39% |
| Si–F | 1.685 | 2 | 0.0022 | 0.0022 | 0.0023 | 0.0025 | 0.0029 | 0.0035 | 88% |
| Si–F | 1.685 | 2 | 0.0022 | 0.0022 | 0.0023 | 0.0025 | 0.0029 | 0.0035 | 87% |
| Si–F | 1.685 | 2 | 0.0022 | 0.0022 | 0.0023 | 0.0025 | 0.0029 | 0.0035 | 87% |
| Si–F | 1.686 | 2 | 0.0022 | 0.0022 | 0.0023 | 0.0025 | 0.0030 | 0.0035 | 87% |
| Si–F | 1.686 | 2 | 0.0022 | 0.0022 | 0.0023 | 0.0025 | 0.0029 | 0.0035 | 88% |
| Si–F | 1.686 | 2 | 0.0022 | 0.0022 | 0.0023 | 0.0025 | 0.0029 | 0.0035 | 87% |
| Si–F | 1.687 | 2 | 0.0022 | 0.0022 | 0.0023 | 0.0025 | 0.0030 | 0.0035 | 87% |
| Si–F | 1.687 | 2 | 0.0022 | 0.0022 | 0.0023 | 0.0025 | 0.0030 | 0.0035 | 87% |
| Si–F | 1.688 | 2 | 0.0022 | 0.0022 | 0.0023 | 0.0025 | 0.0030 | 0.0036 | 88% |
| Ti–F | 1.854 | 2 | 0.0022 | 0.0022 | 0.0023 | 0.0026 | 0.0032 | 0.0039 | 88% |
| Ti–F | 1.857 | 2 | 0.0022 | 0.0022 | 0.0023 | 0.0026 | 0.0033 | 0.0040 | 87% |
| Ti–F | 1.858 | 2 | 0.0022 | 0.0022 | 0.0023 | 0.0026 | 0.0032 | 0.0039 | 87% |
| Ti–F | 1.858 | 2 | 0.0022 | 0.0022 | 0.0023 | 0.0026 | 0.0032 | 0.0040 | 87% |
| Ti–F | 1.858 | 2 | 0.0022 | 0.0022 | 0.0023 | 0.0026 | 0.0033 | 0.0040 | 87% |
| Ti–F | 1.859 | 2 | 0.0022 | 0.0022 | 0.0023 | 0.0026 | 0.0033 | 0.0040 | 88% |
| Ti–F | 1.861 | 2 | 0.0022 | 0.0022 | 0.0024 | 0.0027 | 0.0033 | 0.0040 | 87% |
| Ti–F | 1.862 | 2 | 0.0022 | 0.0022 | 0.0024 | 0.0027 | 0.0033 | 0.0040 | 88% |
| Ti–F | 1.862 | 2 | 0.0022 | 0.0022 | 0.0024 | 0.0027 | 0.0033 | 0.0041 | 87% |

Where a shell is narrow, a measurement sees its thermal σ² and the static variance of its lengths added together. By kind, and split at any gap of over 0.2 Å, these are:

| Pair | Contacts in the primitive cell | Mean length (Å) | Static variance (Å²) | Thermal σ² at 20 K (Å²) | At 300 K | Range of lengths (Å) | Range of σ² at 300 K |
| --- | --- | --- | --- | --- | --- | --- | --- |
| Li–F | 36 | 1.996 | 0.0002 | 0.0101 | 0.0179 | 1.973 to 2.014 | 0.0155 to 0.0201 |
| Na–F | 36 | 2.307 | 0.0007 | 0.0065 | 0.0148 | 2.258 to 2.362 | 0.0118 to 0.0189 |
| Si–F | 18 | 1.686 | 0.0000 | 0.0022 | 0.0025 | 1.685 to 1.688 | 0.0025 to 0.0025 |
| Ti–F | 18 | 1.859 | 0.0000 | 0.0022 | 0.0026 | 1.854 to 1.862 | 0.0026 to 0.0027 |

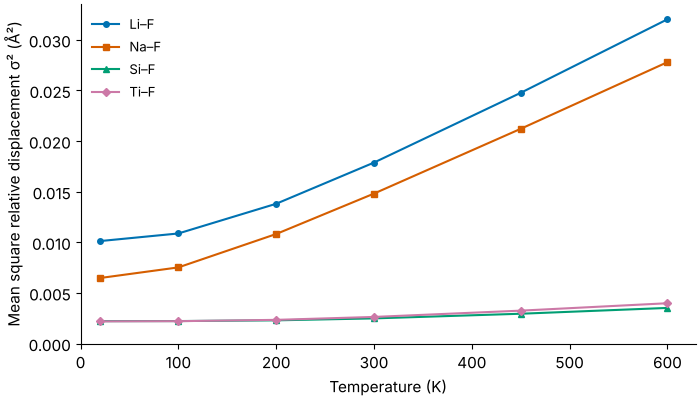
The mean σ² of each kind of near contact in F2. A stiff bond has a small value that rises slowly.

#### Pair distribution

Every pair within 13.5 Å adds a Gaussian of variance σ² at its distance. With ρᵢⱼ(r) the pairs of two elements per Å and per atom, each counted from both of its atoms, ρ the atoms per Å³ and w an element's weight, G(r) = Σ wᵢ·wⱼ·ρᵢⱼ(r)/(⟨w⟩²·r) − 4πr·ρ. Here ρ = 1/11.527. For X-rays w is taken as the atomic number, and for neutrons it is the natural element's scattering length in pymatgen's table. That length is negative for Li and Ti, whose pairs with the other elements give negative peaks. At 300 K, in 1/Å²:

| r (Å) | X-rays | neutrons |
| --- | --- | --- |
| 1.20 | −1.31 | −1.31 |
| 1.30 | −1.42 | −1.42 |
| 1.40 | −1.53 | −1.53 |
| 1.50 | −1.63 | −1.63 |
| 1.60 | −0.70 | −0.67 |
| 1.70 | 2.43 | 2.40 |
| 1.80 | 1.80 | −3.96 |
| 1.90 | 2.71 | −5.56 |
| 2.00 | −1.36 | −3.46 |
| 2.10 | −1.32 | −2.56 |
| 2.20 | −0.56 | −0.61 |
| 2.30 | 1.08 | 3.22 |
| 2.40 | 1.56 | 5.23 |
| 2.50 | −0.40 | 1.92 |
| 2.60 | −1.19 | 0.67 |
| 2.70 | −1.03 | 1.00 |
| 2.80 | −0.92 | 0.85 |
| 2.90 | −0.58 | 1.57 |
| 3.00 | −0.45 | 2.35 |
| 3.10 | −0.64 | 2.23 |
| 3.20 | −0.79 | 1.61 |
| 3.30 | −0.61 | 1.40 |
| 3.40 | −0.48 | 0.83 |
| 3.50 | −0.58 | −1.24 |
| 3.60 | 0.58 | −2.03 |
| 3.70 | 2.08 | −1.73 |
| 3.80 | 1.45 | −2.44 |
| 3.90 | −0.16 | −2.42 |
| 4.00 | −1.11 | −2.15 |
| 4.10 | −1.31 | −2.31 |
| 4.20 | −1.35 | −2.53 |
| 4.30 | −1.26 | −2.52 |
| 4.40 | −0.55 | −2.22 |
| 4.50 | 0.64 | −1.34 |
| 4.60 | 1.41 | 0.33 |
| 4.70 | 1.49 | 2.34 |
| 4.80 | 1.62 | 3.89 |
| 4.90 | 2.34 | 4.31 |
| 5.00 | 2.46 | 3.52 |
| 5.10 | 0.72 | 1.99 |
| 5.20 | −1.26 | 0.71 |
| 5.30 | −1.86 | 0.62 |
| 5.40 | −1.09 | 1.69 |
| 5.50 | 0.32 | 2.77 |
| 5.60 | 1.10 | 2.58 |
| 5.70 | 0.78 | 0.81 |
| 5.80 | 0.40 | −1.55 |
| 5.90 | 0.52 | −3.22 |
| 6.00 | 0.41 | −3.70 |
| 6.10 | −0.26 | −3.39 |
| 6.20 | −1.07 | −2.89 |
| 6.30 | −1.76 | −2.69 |
| 6.40 | −2.14 | −2.64 |
| 6.50 | −2.12 | −2.14 |
| 6.60 | −1.76 | −1.09 |
| 6.70 | −1.16 | 0.02 |
| 6.80 | −0.31 | 0.99 |
| 6.90 | 0.63 | 1.71 |
| 7.00 | 1.23 | 1.93 |
| 7.10 | 1.33 | 1.74 |
| 7.20 | 1.20 | 1.44 |
| 7.30 | 1.36 | 1.30 |
| 7.40 | 2.00 | 1.71 |
| 7.50 | 2.52 | 2.73 |
| 7.60 | 2.23 | 3.59 |
| 7.70 | 1.34 | 3.44 |
| 7.80 | 0.38 | 2.14 |
| 7.90 | −0.42 | 0.18 |
| 8.00 | −1.16 | −1.80 |

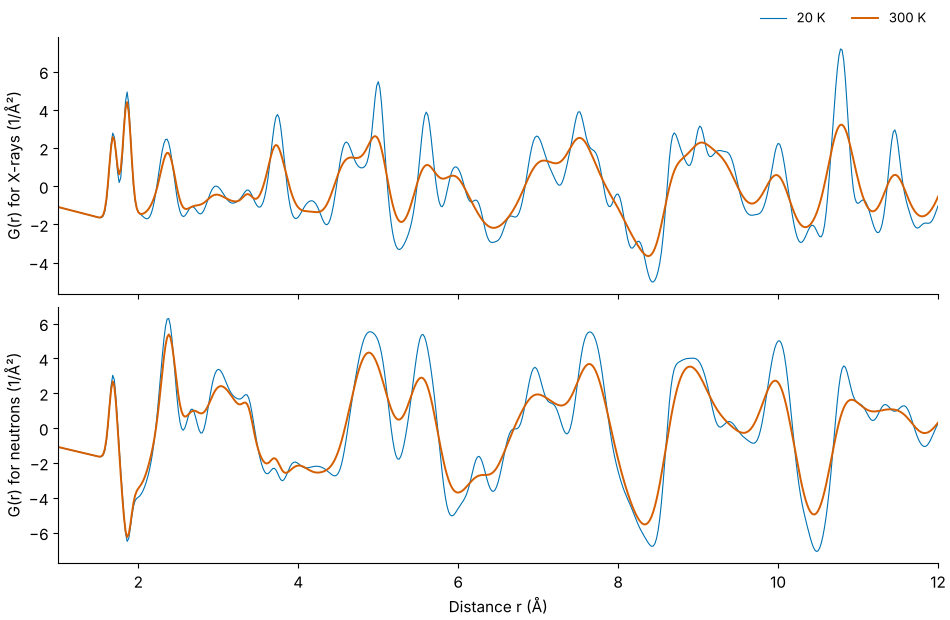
The reduced pair distribution function of F2 at 20 and 300 K, weighted for X-rays and for neutrons. The peaks' widths come from harmonic vibration alone, with no instrument's blur.

#### Kinetic energies and isotopes

An atom's kinetic energy K is half of its share of every mode's energy, and its mean force constant is its mass times its mean square angular frequency. K exceeds the classical 3kT/2 by an amount that, when hot, goes as the force constant over the mass, so among one element's sites the stiffest draws the heavy isotopes most. Modes too soft to count elsewhere are given their classical energy here. For a nominal isotope one unit heavier than the element's mean mass m, whether or not it has one, ln β = (K/kT − 3/2)/(m + 1), to first order in the mass. For the first site below at 300 K that is (48.366/25.852 − 1.5)/(6.94 + 1) = 46.71×10⁻³. Between two phases at equilibrium the difference of their 1000 ln β is the vibrational part of the fractionation, per thousand. In the heaviest elements the nucleus's size matters more.

| Element | Atoms | Nearest neighbour (Å) | K at 20 K (meV) | K at 300 K | K at 600 K | Force constant (N/m) | 1000 ln β at 300 K | At 600 K |
| --- | --- | --- | --- | --- | --- | --- | --- | --- |
| Li | 2 | 1.986 | 32.869 | 48.366 | 82.598 | 57 | 46.71 | 12.28 |
| Li | 2 | 1.973 | 33.799 | 48.941 | 82.913 | 60 | 49.51 | 13.05 |
| Li | 1 | 1.975 | 33.928 | 49.001 | 82.944 | 60 | 49.80 | 13.13 |
| Li | 1 | 1.987 | 32.692 | 48.284 | 82.554 | 56 | 46.31 | 12.17 |
| F | 2 | 1.854 | 28.837 | 47.533 | 82.236 | 145 | 16.93 | 4.53 |
| F | 2 | 1.858 | 28.965 | 47.566 | 82.251 | 145 | 17.00 | 4.54 |
| F | 2 | 1.858 | 28.792 | 47.461 | 82.191 | 143 | 16.79 | 4.48 |
| F | 2 | 1.858 | 28.393 | 47.311 | 82.112 | 141 | 16.51 | 4.41 |
| F | 2 | 1.862 | 28.574 | 47.365 | 82.137 | 141 | 16.61 | 4.43 |
| F | 2 | 1.861 | 28.372 | 47.261 | 82.081 | 140 | 16.41 | 4.38 |
| F | 2 | 1.688 | 33.581 | 50.172 | 83.707 | 191 | 22.04 | 5.95 |
| F | 2 | 1.686 | 33.439 | 50.119 | 83.682 | 190 | 21.94 | 5.92 |
| F | 2 | 1.687 | 33.543 | 50.177 | 83.713 | 191 | 22.05 | 5.95 |
| F | 2 | 1.687 | 33.883 | 50.322 | 83.792 | 193 | 22.33 | 6.03 |
| F | 2 | 1.685 | 33.781 | 50.285 | 83.774 | 193 | 22.26 | 6.01 |
| F | 2 | 1.685 | 33.863 | 50.341 | 83.806 | 194 | 22.37 | 6.04 |
| F | 2 | 1.686 | 33.871 | 50.285 | 83.769 | 193 | 22.26 | 6.01 |
| F | 2 | 1.685 | 33.894 | 50.325 | 83.794 | 194 | 22.33 | 6.03 |
| F | 2 | 1.686 | 33.994 | 50.367 | 83.816 | 194 | 22.42 | 6.05 |
| F | 2 | 1.859 | 28.536 | 47.395 | 82.158 | 142 | 16.67 | 4.45 |
| F | 2 | 1.862 | 28.558 | 47.356 | 82.132 | 141 | 16.59 | 4.43 |
| F | 2 | 1.857 | 28.373 | 47.314 | 82.115 | 141 | 16.51 | 4.41 |
| Na | 2 | 2.258 | 17.036 | 41.501 | 78.943 | 51 | 4.39 | 1.12 |
| Na | 2 | 2.275 | 17.064 | 41.508 | 78.946 | 51 | 4.40 | 1.12 |
| Na | 2 | 2.286 | 17.141 | 41.507 | 78.945 | 51 | 4.40 | 1.12 |
| Si | 2 | 1.685 | 53.955 | 64.302 | 92.066 | 680 | 33.95 | 9.65 |
| Si | 1 | 1.685 | 53.987 | 64.330 | 92.086 | 681 | 33.98 | 9.66 |
| Ti | 2 | 1.854 | 34.756 | 51.762 | 84.657 | 558 | 10.28 | 2.81 |
| Ti | 1 | 1.857 | 34.766 | 51.762 | 84.655 | 557 | 10.28 | 2.81 |

### Limits

As a test, six supercells were drawn from the harmonic phonons' own distribution of displacements, with zero-point motion. This is the rms force that the harmonic constants miss in them, as a share of the whole, at the first of 100, 300 and 600 K where it passes 40%. A large share need not shift an element's mean frequency much.

| T (K) | All atoms of F2 | Li | F | Na | Si | Ti |
| --- | --- | --- | --- | --- | --- | --- |
| 300 | 28% | 48% | 28% | 41% | 21% | 25% |

The motion is harmonic, so the peaks are symmetric. These values have no error bar of their own. For Li in F2 48% of the rms force isn't harmonic at 300 K, so that element's motion is rough from there. No separate long-range electric term is added to the phonons, so the splitting of longitudinal from transverse optical modes is missing at Γ and rough near it.

## Optical properties of Na2Li2TiSiF12 in polymorph F2

Values are for ordering S19 (C2) alone. It stands for 98% of this polymorph's weight at 300 K, which includes any orderings that have no DFT of their own.

#### Set-up

The cell has 54 atoms, and these vectors in Å, which fix the axes x, y and z and all fractional coordinates: a₁ = (7.4739, -4.3179, 0.0010); a₂ = (7.4739, 4.3179, 0.0010); a₃ = (2.4895, -4.3179, 9.4865). The ground state is that of r²SCAN+rVV10 in VASP, at 600 eV on a 4×3×3 mesh, with 360 valence electrons.

```
       N       E                     dE             d eps       ncg     rms          rms(c)
DAV:   1    -0.403168472145E+03   -0.40317E+03   -0.82332E+00 13980   0.195E+01    0.562E+00
DAV:   2    -0.402605065376E+03    0.56341E+00   -0.13612E+00 15020   0.119E+01    0.329E+00
DAV:   3    -0.402587339314E+03    0.17726E-01   -0.17156E-01 15910   0.388E+00    0.205E+00
DAV:   4    -0.402588910699E+03   -0.15714E-02   -0.57065E-02 16280   0.144E+00    0.317E-01
DAV:   5    -0.402586794709E+03    0.21160E-02   -0.10326E-02 14810   0.929E-01    0.105E-01
DAV:   6    -0.402586961361E+03   -0.16665E-03   -0.23039E-03 16330   0.238E-01    0.492E-02
DAV:   7    -0.402586911896E+03    0.49465E-04   -0.14970E-04 11480   0.134E-01    0.264E-02
DAV:   8    -0.402586830541E+03    0.81354E-04   -0.52882E-05  7590   0.631E-02    0.149E-02
DAV:   9    -0.402586810453E+03    0.20089E-04   -0.39709E-05  7090   0.664E-02    0.444E-03
DAV:  10    -0.402586810386E+03    0.67099E-07   -0.88552E-06  6040   0.255E-02
   1 F= -.40258681E+03 E0= -.40258681E+03  d E =-.492469E-53
```

Its density was then held while many empty bands were found on other meshes. ε₂ is the sum of the squared dipoles of all the vertical transitions at each energy, integrated by tetrahedra, and ε₁ follows from it by the Kramers–Kronig relation. This treats electrons and holes as independent, so it has no excitons, no local fields and no transitions that need a phonon. These are the optical run's main settings.

```
ENCUT = 600
NBANDS = 359
ISMEAR = -5
SIGMA = 0.03
METAGGA = R2SCAN
LUSE_VDW = True
BPARAM = 11.95
CPARAM = 0.0093
ICHARG = 11
LOPTICS = True
OMEGAMAX = 120
NEDOS = 12001
CSHIFT = 1e-06
```

#### Convergence

On the 2×2×2 mesh VASP's real part begins with the static tensor:

```
  frequency dependent      REAL DIELECTRIC FUNCTION (independent particle, no local field effects) density-density
     E(ev)        X           Y           Z          XY          YZ          ZX
    0.000000    2.058006    2.058072    2.015010   -0.000000   -0.000000    0.001340
```

On the 3×3×3 mesh VASP's real part begins with the static tensor:

```
  frequency dependent      REAL DIELECTRIC FUNCTION (independent particle, no local field effects) density-density
     E(ev)        X           Y           Z          XY          YZ          ZX
    0.000000    2.053980    2.054450    2.014097   -0.000000   -0.000000    0.001200
```

| Mesh | Distinct points | Bands | Complete to (eV) | Least direct gap (eV) | ε₁(0) along x | Along y | Along z | Mean |
| --- | --- | --- | --- | --- | --- | --- | --- | --- |
| 2×2×2 | 6 | 360 | 28.75 | 5.412 | 2.058 | 2.058 | 2.015 | 2.044 |
| 3×3×3 | 10 | 360 | 28.69 | 5.411 | 2.054 | 2.054 | 2.014 | 2.041 |

A run is complete up to its top band's lowest level, measured from the valence top. VASP rounds the number of bands up to suit its processors, so two meshes can have unlike numbers. The finer mesh is the one used from here on. As a check, the static limit was also summed directly from the dipoles at the mesh's points, as ε = 1 + (8π e²/V) Σ w r²/ΔE, where r² is the squared dipole as a mean over x, y and z, with e² = 14.400 eV Å, V = 612.27 Å³ and w each point's weight with its spins. That gives 2.026, against 2.041 from VASP. Up to 26 eV, where both runs are complete, this sum is 1.950 on the coarser mesh and 1.950 on the finer. The table shows how this sum and the oscillator strengths build up with the transitions' energy.

| Up to (eV) | ε₁(0) so far | Electrons' worth of strength |
| --- | --- | --- |
| 6 | 1.031 | 0.47 |
| 7 | 1.186 | 3.25 |
| 8 | 1.216 | 3.96 |
| 9 | 1.295 | 6.65 |
| 10 | 1.387 | 10.39 |
| 11 | 1.433 | 12.57 |
| 12 | 1.464 | 14.41 |
| 13 | 1.498 | 16.78 |
| 14 | 1.532 | 19.59 |
| 16 | 1.604 | 26.76 |
| 18 | 1.684 | 37.11 |
| 20 | 1.776 | 51.96 |
| 22 | 1.864 | 68.98 |
| 24 | 1.916 | 81.29 |
| 26 | 1.950 | 90.49 |
| 28 | 1.977 | 99.33 |
| 30 | 1.994 | 105.62 |
| all | 2.026 | 128.64 |

A complete set of bands would give about the cell's 360 electrons, so 231 are missing, all in transitions above 28.69 eV. One electron's strength at the energy ΔE adds (4π e² ħ²/mV)/ΔE² = 2.25 eV²/ΔE² to the static permittivity. So the permittivity here is too low, by at most 231 × 2.25/28.69² = 0.63, and by less as far as those transitions lie higher.

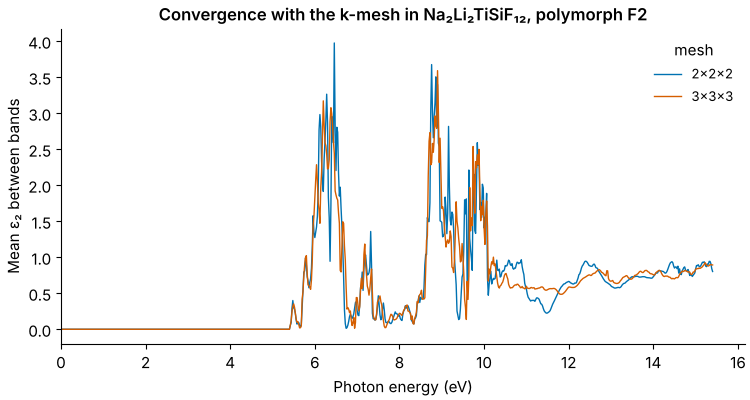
The mean ε₂ of transitions between bands on each k-mesh, as calculated, with no shift and no further smoothing.

#### The gap

The band edges were sought on the finer mesh and in a further run at the held density, at Γ and at the band edges' own points. These are VASP's levels in eV round the gap, where the edges and the least direct gap lie.

```
 k-point     1 :       0.3333    0.3333    0.3333
  band No.  band energies     occupation
    179      -2.0159      2.00000
    180      -1.9912      2.00000
    181       3.4196      0.00000
    182       3.4414      0.00000
 k-point     3 :       0.0000    0.0000    0.0000
  band No.  band energies     occupation
    179      -2.0068      2.00000
    180      -2.0038      2.00000
    181       3.4138      0.00000
    182       3.4393      0.00000
```

So r²SCAN+rVV10 has the valence top at (0.333, 0.333, 0.333) and the conduction bottom at Γ, and its gap is 3.4138 − (-1.9912) = 5.405 eV. The least direct gap is 5.411 eV, at (0.333, 0.333, 0.333).

A semilocal functional tends to make gaps too narrow, so the levels were calculated again in the hybrid HSE06. A gap needs fewer k-points than a spectrum does. It was run at 500 eV on a 2×2×2 mesh, with the band edges' own points added at no weight where the mesh lacks them. r²SCAN was run first with the same settings and no rVV10, to give the starting orbitals and a gap to compare with.

```
 k-point     6 :       0.5000    0.5000    0.5000
  band No.  band energies     occupation
    179      -2.0091      2.00000
    180      -1.9863      2.00000
    181       3.4241      0.00000
    182       3.4449      0.00000
 k-point     1 :       0.0000    0.0000    0.0000
  band No.  band energies     occupation
    179      -2.0024      2.00000
    180      -1.9995      2.00000
    181       3.4160      0.00000
    182       3.4416      0.00000
 k-point     7 :       0.2500    0.3333    0.3333
  band No.  band energies     occupation
    179      -2.0075      2.00000
    180      -1.9876      2.00000
    181       3.4222      0.00000
    182       3.4441      0.00000
```

Its gap is 3.4160 − (-1.9863) = 5.402 eV, and its least direct gap among these few points 5.410 eV. The hybrid then took these settings and cycles.

```
ENCUT = 500
NBANDS = 195
GGA = PE
LHFCALC = True
HFSCREEN = 0.20787
PRECFOCK = Fast
```

```
       N       E                     dE             d eps       ncg     rms          rms(c)
DAV:   1    -0.382361648832E+03   -0.38236E+03   -0.34706E+00  4110   0.159E+01    0.261E+00
DAV:   2    -0.382303690490E+03    0.57958E-01   -0.37134E-01  4845   0.384E+00    0.198E+00
DAV:   3    -0.382275364647E+03    0.28326E-01   -0.80016E-02  4950   0.206E+00    0.150E+00
DAV:   4    -0.382274574745E+03    0.78990E-03   -0.13241E-02  4290   0.870E-01    0.116E+00
DAV:   5    -0.382272196058E+03    0.23787E-02   -0.35846E-03  2595   0.475E-01    0.869E-01
DAV:   6    -0.382271277606E+03    0.91845E-03   -0.42718E-03  2700   0.373E-01    0.637E-01
DAV:   7    -0.382270981788E+03    0.29582E-03   -0.11118E-03  1470   0.269E-01
   1 F= -.38227098E+03 E0= -.38227098E+03  d E =-.437733E-32
```

These are its levels at every point that was run.

```
 k-point     1 :       0.0000    0.0000    0.0000
  band No.  band energies     occupation
    179      -3.1400      2.00000
    180      -3.1382      2.00000
    181       4.0263      0.00000
    182       4.0467      0.00000
 k-point     2 :       0.5000    0.0000    0.0000
  band No.  band energies     occupation
    179      -3.1418      2.00000
    180      -3.1222      2.00000
    181       4.0321      0.00000
    182       4.0498      0.00000
 k-point     3 :       0.0000    0.5000    0.0000
  band No.  band energies     occupation
    179      -3.1327      2.00000
    180      -3.1311      2.00000
    181       4.0316      0.00000
    182       4.0497      0.00000
 k-point     4 :       0.5000    0.5000    0.0000
  band No.  band energies     occupation
    179      -3.1417      2.00000
    180      -3.1258      2.00000
    181       4.0284      0.00000
    182       4.0473      0.00000
 k-point     5 :       0.0000    0.0000    0.5000
  band No.  band energies     occupation
    179      -3.1332      2.00000
    180      -3.1312      2.00000
    181       4.0312      0.00000
    182       4.0509      0.00000
 k-point     6 :       0.5000    0.5000    0.5000
  band No.  band energies     occupation
    179      -3.1438      2.00000
    180      -3.1203      2.00000
    181       4.0345      0.00000
    182       4.0507      0.00000
 k-point     7 :       0.2500    0.3333    0.3333
  band No.  band energies     occupation
    179      -3.1422      2.00000
    180      -3.1221      2.00000
    181       4.0325      0.00000
    182       4.0498      0.00000
```

The valence top lies at (0.5, 0.5, 0.5) and the conduction bottom at Γ, so the gap is 4.0263 − (-3.1203) = 7.147 eV. Among these points the least direct gap is 7.154 eV, at (0.5, 0.5, 0). At the same settings the hybrid thus changes the gap by +1.744 eV. Those settings, with no rVV10, a lower cutoff and fewer points, take the gap from r²SCAN+rVV10's 5.405 to 5.402 eV, which no error bar here covers. Against the gap of the spectrum's own bands, HSE06's lies 7.1466 − 5.4050 = 1.7416 eV higher. Moving all their empty levels up by that puts their least direct gap at 5.411 + 1.742 = 7.15 eV.

For an error bar both were run again on a 2×2×1 mesh. First r²SCAN, then HSE06:

```
 k-point     5 :       0.2500    0.3333    0.3333
  band No.  band energies     occupation
    179      -2.0072      2.00000
    180      -1.9873      2.00000
    181       3.4222      0.00000
    182       3.4440      0.00000
 k-point     1 :       0.0000    0.0000    0.0000
  band No.  band energies     occupation
    179      -2.0022      2.00000
    180      -1.9992      2.00000
    181       3.4159      0.00000
    182       3.4415      0.00000
```

```
 k-point     5 :       0.2500    0.3333    0.3333
  band No.  band energies     occupation
    179      -3.1412      2.00000
    180      -3.1210      2.00000
    181       4.0324      0.00000
    182       4.0496      0.00000
 k-point     1 :       0.0000    0.0000    0.0000
  band No.  band energies     occupation
    179      -3.1401      2.00000
    180      -3.1383      2.00000
    181       4.0265      0.00000
    182       4.0468      0.00000
```

Here the gaps are 3.4159 − (-1.9873) = 5.403 eV and 4.0265 − (-3.1210) = 7.148 eV, so the hybrid's change is +1.744 eV. HSE06's gaps on the two meshes differ by |7.1466 − 7.1475| = 0.0009 eV.

Spin–orbit coupling was left out, since no p, d or f shell of arsenic or a heavier element makes up 5% of either band edge.

#### Which transitions are allowed

A transition's oscillator strength along an axis is f = ΔE |r|² / (ħ²/2m), with r the dipole between its two states, read from VASP's file WAVEDER. It is added up over degenerate levels, for one spin. ħ²/2m is 3.810 eV Å². Here and below, physical constants are CODATA's. V1 is the highest filled band and C1 the lowest empty one. Here a transition counts as allowed if f reaches 0.05 along some axis, as forbidden if it stays under 0.001, and as weak in between. These are the lowest at the points of the further run, among those from at most the 11 highest filled bands to at most the 7 lowest empty ones, with r²SCAN+rVV10's own energies.

At (0.333, 0.333, 0.333):

| ΔE (eV) | From | To | r² along x, y, z (Å²) | f along x | f along y | f along z | Kind |
| --- | --- | --- | --- | --- | --- | --- | --- |
| 5.411 | V1 (F p 100%) | C1 (Ti d 87% and F p 12%) | 0.0001, 0.0002, 0.0000 | 0.0001 | 0.0003 | 0.0000 | forbidden |
| 5.433 | V1 (F p 100%) | C2 (Ti d 87% and F p 12%) | 0.0000, 0.0001, 0.0001 | 0.0000 | 0.0001 | 0.0001 | forbidden |
| 5.435 | V2 (F p 100%) | C1 (Ti d 87% and F p 12%) | 0.0001, 0.0004, 0.0002 | 0.0001 | 0.0006 | 0.0003 | forbidden |
| 5.439 | V1 (F p 100%) | C3 (Ti d 86% and F p 13%) | 0.0001, 0.0000, 0.0003 | 0.0001 | 0.0000 | 0.0004 | forbidden |
| 5.440 | V3 (F p 100%) | C1 (Ti d 87% and F p 12%) | 0.0000, 0.0003, 0.0003 | 0.0000 | 0.0005 | 0.0004 | forbidden |
| 5.450 | V1 (F p 100%) | C4+5 (Ti d 87% and F p 12%) | 0.0006, 0.0013, 0.0009 | 0.0009 | 0.0018 | 0.0013 | weak |
| 5.456 | V4 (F p 100%) | C1 (Ti d 87% and F p 12%) | 0.0000, 0.0000, 0.0001 | 0.0000 | 0.0000 | 0.0001 | forbidden |
| 5.457 | V2 (F p 100%) | C2 (Ti d 87% and F p 12%) | 0.0005, 0.0000, 0.0000 | 0.0007 | 0.0000 | 0.0000 | forbidden |
| 5.459 | V1 (F p 100%) | C6 (Ti d 86% and F p 13%) | 0.0000, 0.0005, 0.0003 | 0.0000 | 0.0007 | 0.0004 | forbidden |
| 5.462 | V3 (F p 100%) | C2 (Ti d 87% and F p 12%) | 0.0004, 0.0001, 0.0002 | 0.0006 | 0.0001 | 0.0003 | forbidden |
| 5.464 | V2 (F p 100%) | C3 (Ti d 86% and F p 13%) | 0.0004, 0.0000, 0.0008 | 0.0006 | 0.0000 | 0.0012 | weak |
| 5.465 | V1 (F p 100%) | C7 (Ti d 86% and F p 13%) | 0.0005, 0.0003, 0.0000 | 0.0008 | 0.0004 | 0.0000 | forbidden |

At (0.25, 0.333, 0.333):

| ΔE (eV) | From | To | r² along x, y, z (Å²) | f along x | f along y | f along z | Kind |
| --- | --- | --- | --- | --- | --- | --- | --- |
| 5.412 | V1 (F p 100%) | C1 (Ti d 87% and F p 12%) | 0.0001, 0.0003, 0.0002 | 0.0001 | 0.0004 | 0.0002 | forbidden |
| 5.432 | V2 (F p 100%) | C1 (Ti d 87% and F p 12%) | 0.0001, 0.0003, 0.0003 | 0.0002 | 0.0004 | 0.0004 | forbidden |
| 5.434 | V1 (F p 100%) | C2 (Ti d 87% and F p 12%) | 0.0000, 0.0001, 0.0000 | 0.0000 | 0.0001 | 0.0000 | forbidden |
| 5.438 | V3 (F p 100%) | C1 (Ti d 87% and F p 12%) | 0.0000, 0.0002, 0.0002 | 0.0000 | 0.0003 | 0.0002 | forbidden |
| 5.441 | V1 (F p 100%) | C3 (Ti d 86% and F p 13%) | 0.0000, 0.0001, 0.0003 | 0.0001 | 0.0001 | 0.0004 | forbidden |
| 5.449 | V1 (F p 100%) | C4 (Ti d 87% and F p 12%) | 0.0003, 0.0003, 0.0004 | 0.0005 | 0.0004 | 0.0006 | forbidden |
| 5.452 | V1 (F p 100%) | C5 (Ti d 87% and F p 12%) | 0.0004, 0.0007, 0.0004 | 0.0006 | 0.0011 | 0.0006 | weak |
| 5.454 | V2 (F p 100%) | C2 (Ti d 87% and F p 12%) | 0.0005, 0.0001, 0.0001 | 0.0007 | 0.0001 | 0.0001 | forbidden |
| 5.459 | V1 (F p 100%) | C6 (Ti d 86% and F p 13%) | 0.0000, 0.0004, 0.0005 | 0.0001 | 0.0005 | 0.0007 | forbidden |
| 5.460 | V3 (F p 100%) | C2 (Ti d 87% and F p 12%) | 0.0004, 0.0001, 0.0001 | 0.0005 | 0.0001 | 0.0002 | forbidden |
| 5.460 | V4 (F p 100%) | C1 (Ti d 87% and F p 12%) | 0.0001, 0.0000, 0.0000 | 0.0001 | 0.0000 | 0.0000 | forbidden |
| 5.461 | V2 (F p 100%) | C3 (Ti d 86% and F p 13%) | 0.0002, 0.0000, 0.0008 | 0.0003 | 0.0000 | 0.0011 | weak |

At Γ:

| ΔE (eV) | From | To | r² along x, y, z (Å²) | f along x | f along y | f along z | Kind |
| --- | --- | --- | --- | --- | --- | --- | --- |
| 5.418 | V1 (F p 100%) | C1 (Ti d 87% and F p 12%) | 0.0002, 0.0000, 0.0000 | 0.0003 | 0.0000 | 0.0001 | forbidden |
| 5.421 | V2 (F p 100%) | C1 (Ti d 87% and F p 12%) | 0.0000, 0.0008, 0.0000 | 0.0000 | 0.0011 | 0.0000 | weak |
| 5.444 | V1 (F p 100%) | C2+3 (Ti d 87% and F p 12%) | 0.0000, 0.0000, 0.0003 | 0.0000 | 0.0000 | 0.0005 | forbidden |
| 5.446 | V3 (F p 100%) | C1 (Ti d 87% and F p 12%) | 0.0000, 0.0000, 0.0000 | 0.0000 | 0.0000 | 0.0000 | forbidden |
| 5.447 | V2 (F p 100%) | C2+3 (Ti d 87% and F p 12%) | 0.0004, 0.0002, 0.0006 | 0.0006 | 0.0003 | 0.0009 | forbidden |
| 5.451 | V4 (F p 100%) | C1 (Ti d 87% and F p 12%) | 0.0010, 0.0000, 0.0000 | 0.0014 | 0.0000 | 0.0000 | weak |
| 5.456 | V5+6 (F p 100%) | C1 (Ti d 87% and F p 12%) | 0.0003, 0.0004, 0.0001 | 0.0004 | 0.0005 | 0.0001 | forbidden |
| 5.458 | V1 (F p 100%) | C4 (Ti d 87% and F p 12%) | 0.0001, 0.0000, 0.0000 | 0.0001 | 0.0000 | 0.0000 | forbidden |
| 5.461 | V2 (F p 100%) | C4 (Ti d 87% and F p 12%) | 0.0000, 0.0002, 0.0000 | 0.0000 | 0.0003 | 0.0000 | forbidden |
| 5.465 | V1 (F p 100%) | C5 (Ti d 86% and F p 13%) | 0.0000, 0.0000, 0.0000 | 0.0000 | 0.0000 | 0.0000 | forbidden |
| 5.468 | V2 (F p 100%) | C5 (Ti d 86% and F p 13%) | 0.0006, 0.0000, 0.0001 | 0.0009 | 0.0000 | 0.0002 | forbidden |
| 5.472 | V3 (F p 100%) | C2+3 (Ti d 87% and F p 12%) | 0.0006, 0.0004, 0.0001 | 0.0008 | 0.0005 | 0.0001 | forbidden |

The lowest transition, at (0.333, 0.333, 0.333), goes from F p 100% to Ti d 87% and F p 12%. It is forbidden. None of the transitions listed is allowed.

#### The spectrum

These are rows of VASP's imaginary part, every 0.1 eV and then every 0.5, on the 3×3×3 mesh, from just under the gap, before any shift.

```
  frequency dependent IMAGINARY DIELECTRIC FUNCTION (independent particle, no local field effects) density-density
     E(ev)      X         Y         Z        XY        YZ        ZX
    5.200000    0.000000    0.000000    0.000000    0.000000    0.000000    0.000000
    5.300000    0.000000    0.000000    0.000000    0.000000    0.000000    0.000000
    5.400000    0.000000    0.000000    0.000000    0.000000    0.000000    0.000000
    5.500000    0.396102    0.373838    0.453459   -0.000000   -0.000000   -0.008086
    5.600000    0.126561    0.097130    0.208175   -0.000000   -0.000000    0.042480
    5.700000    0.835694    0.065114    0.870739   -0.000000   -0.000000    0.777198
    5.800000    1.127011    1.314209    1.277705   -0.000000   -0.000000   -0.017571
    5.900000    0.455551    0.491490    0.771879   -0.000000   -0.000000    0.099152
    6.000000    2.079477    1.910577    1.797214   -0.000000   -0.000000    0.148560
    6.100000    1.626596    1.925885    1.791385   -0.000000   -0.000000    0.012521
    6.200000    3.097416    2.756064    4.377523   -0.000000   -0.000000    0.293668
    6.300000    2.447796    2.382320    1.743562   -0.000000   -0.000000   -0.148885
    6.400000    3.265874    3.061540    2.816344    0.000000   -0.000000   -0.161719
    6.500000    1.721216    1.604919    2.235735   -0.000000   -0.000000   -0.069708
    6.600000    0.527767    0.649753    0.873752   -0.000000   -0.000000   -0.011907
    6.700000    1.913684    1.615589    0.459018   -0.000000   -0.000000   -0.011595
    6.800000    0.390899    0.294141    0.112692   -0.000000   -0.000000    0.008161
    6.900000    0.045410    0.124992    0.008119   -0.000000   -0.000000    0.001044
    7.000000    0.445080    0.533259    0.359146   -0.000000   -0.000000    0.031939
    7.100000    1.035795    0.843619    0.474787   -0.000000   -0.000000   -0.041304
    7.200000    0.872065    1.100442    0.660044   -0.000000   -0.000000   -0.065924
    7.300000    0.512539    0.545827    0.459388    0.000000   -0.000000   -0.059866
    7.400000    0.168739    0.202555    0.097640    0.000000   -0.000000   -0.019147
    7.500000    0.425150    0.403226    0.226085   -0.000000   -0.000000    0.010910
    7.600000    0.244461    0.240299    0.159076   -0.000000   -0.000000   -0.005703
    7.700000    0.078257    0.068981    0.042243   -0.000000   -0.000000    0.003970
    7.800000    0.265934    0.255363    0.094719   -0.000000   -0.000000   -0.003758
    7.900000    0.168857    0.177734    0.044768   -0.000000   -0.000000   -0.008007
    8.000000    0.303973    0.283692    0.085541   -0.000000   -0.000000   -0.007374
    8.100000    0.290739    0.318848    0.135193   -0.000000   -0.000000   -0.009771
    8.200000    0.356421    0.295831    0.105422    0.000000   -0.000000   -0.018413
    8.300000    0.301927    0.179151    0.259151    0.000000   -0.000000   -0.040053
    8.400000    0.277639    0.231313    0.087899   -0.000000   -0.000000    0.023800
    8.500000    0.584843    0.363947    0.224543    0.000000   -0.000000   -0.044957
    8.600000    0.355458    0.350606    0.239088   -0.000000   -0.000000    0.078817
    8.700000    2.702345    3.426623    1.805018   -0.000000   -0.000000    0.000575
    8.800000    2.499731    2.225533    3.176367   -0.000000   -0.000000    0.140987
    8.900000    3.319902    4.930672    4.837182   -0.000000   -0.000000   -0.087520
    9.000000    1.675297    1.881930    1.573559    0.000000   -0.000000   -0.135314
    9.100000    1.229688    1.299558    0.861890   -0.000000   -0.000000    0.019332
    9.200000    1.373321    1.400228    0.972247    0.000000   -0.000000   -0.102797
    9.300000    0.776022    0.977094    1.206752   -0.000000   -0.000000    0.005874
    9.400000    1.458393    1.474946    0.917791   -0.000000   -0.000000   -0.061730
    9.500000    0.982375    1.047415    1.109270    0.000000   -0.000000   -0.097733
    9.600000    0.679204    1.549069    0.574513   -0.000000   -0.000000    0.289080
    9.700000    1.800395    2.181852    1.271565   -0.000000   -0.000000    0.235457
    9.800000    1.913085    3.332366    3.187436   -0.000000   -0.000000    0.195368
    9.900000    2.019135    1.909162    2.181694   -0.000000   -0.000000    0.023000
   10.000000    1.549491    1.413148    1.362935   -0.000000   -0.000000    0.262353
   10.100000    0.517328    0.472329    0.684974   -0.000000   -0.000000    0.037135
   10.200000    0.727783    0.709166    1.061686   -0.000000   -0.000000   -0.031378
   10.300000    0.781586    0.706886    0.738558   -0.000000   -0.000000   -0.006194
   10.400000    0.601340    0.602402    0.612585   -0.000000   -0.000000   -0.005026
   10.500000    0.786999    0.792592    0.719149   -0.000000   -0.000000    0.004464
   10.600000    0.604369    0.615876    0.582979   -0.000000   -0.000000   -0.013435
   10.700000    0.621729    0.604526    0.567127   -0.000000   -0.000000    0.006811
   10.800000    0.655566    0.662533    0.575499   -0.000000   -0.000000   -0.023970
   10.900000    0.626850    0.608385    0.564136   -0.000000   -0.000000    0.041160
   11.000000    0.590338    0.574740    0.682858   -0.000000   -0.000000   -0.019055
   11.100000    0.597063    0.595541    0.559372   -0.000000   -0.000000    0.009436
   11.200000    0.549757    0.541710    0.579969   -0.000000   -0.000000   -0.001295
   11.300000    0.535422    0.538310    0.645097   -0.000000   -0.000000   -0.008294
   11.400000    0.546445    0.549425    0.638217   -0.000000   -0.000000   -0.006645
   11.500000    0.556777    0.555569    0.535456   -0.000000   -0.000000   -0.008573
   11.600000    0.589026    0.573615    0.523173   -0.000000   -0.000000   -0.006857
   11.700000    0.582343    0.586555    0.484572   -0.000000   -0.000000   -0.000044
   11.800000    0.492734    0.496429    0.469052   -0.000000   -0.000000    0.000459
   11.900000    0.505532    0.501612    0.530431   -0.000000   -0.000000   -0.001736
   12.000000    0.580875    0.575250    0.604092   -0.000000   -0.000000   -0.003246
   12.100000    0.564442    0.569722    0.612222   -0.000000   -0.000000   -0.000497
   12.200000    0.571501    0.593048    0.659097   -0.000000   -0.000000   -0.006083
   12.300000    0.668456    0.676998    0.707062   -0.000000   -0.000000   -0.012096
   12.400000    0.708360    0.679391    0.792937   -0.000000   -0.000000   -0.012517
   12.500000    0.740620    0.715325    0.804923   -0.000000   -0.000000   -0.007992
   12.600000    0.782248    0.813621    0.754768   -0.000000   -0.000000    0.003860
   12.700000    0.879668    0.821563    0.772769   -0.000000   -0.000000   -0.009450
   12.800000    0.863623    0.842129    0.673009   -0.000000   -0.000000   -0.001455
   12.900000    0.794226    0.799366    0.603843   -0.000000   -0.000000    0.008118
   13.000000    0.728649    0.727037    0.540345   -0.000000   -0.000000   -0.000129
   13.100000    0.681515    0.705139    0.538394   -0.000000   -0.000000   -0.004152
   13.200000    0.690481    0.718819    0.554728   -0.000000   -0.000000    0.004953
   13.300000    0.715776    0.730330    0.727593   -0.000000   -0.000000   -0.023467
   13.400000    0.749448    0.763787    0.648014   -0.000000   -0.000000   -0.010828
   13.500000    0.760911    0.717795    0.616013   -0.000000   -0.000000    0.003846
   13.600000    0.798784    0.762554    0.700408   -0.000000   -0.000000   -0.006903
   13.700000    0.836926    0.834772    0.750102   -0.000000   -0.000000    0.012217
   13.800000    0.842198    0.787894    0.816985   -0.000000   -0.000000   -0.009237
   13.900000    0.825839    0.788298    0.771029   -0.000000   -0.000000   -0.022481
   14.000000    0.796461    0.798474    0.680086   -0.000000   -0.000000    0.003451
   14.100000    0.826098    0.826998    0.744819   -0.000000   -0.000000   -0.016547
   14.200000    0.770422    0.803963    0.733476   -0.000000   -0.000000    0.009613
   14.300000    0.756771    0.765815    0.680353   -0.000000   -0.000000    0.020665
   14.400000    0.743703    0.755933    0.661559   -0.000000   -0.000000   -0.006936
   14.500000    0.715919    0.749273    0.633372   -0.000000   -0.000000   -0.010585
   14.600000    0.726500    0.758017    0.710219   -0.000000   -0.000000   -0.005266
   14.700000    0.814491    0.760794    0.813702   -0.000000   -0.000000   -0.015990
   14.800000    0.767800    0.804756    0.832451   -0.000000   -0.000000   -0.004393
   14.900000    0.775515    0.762041    0.744213   -0.000000   -0.000000   -0.025182
   15.000000    0.900477    0.856863    0.756970   -0.000000   -0.000000    0.000155
   15.100000    0.869972    0.858981    0.791584   -0.000000   -0.000000    0.000169
   15.200000    0.917790    0.916399    0.844716   -0.000000   -0.000000   -0.012921
   15.300000    0.905448    0.954157    0.776098   -0.000000   -0.000000    0.013906
   15.400000    0.902090    0.925925    0.841423   -0.000000   -0.000000    0.033804
   15.500000    0.977093    0.956339    0.871195   -0.000000   -0.000000    0.020079
   16.000000    0.992266    0.876233    0.853340   -0.000000   -0.000000    0.011916
   16.500000    0.963385    0.947882    0.973881   -0.000000   -0.000000   -0.029753
   17.000000    0.989186    1.019105    0.872013   -0.000000   -0.000000    0.004308
   17.500000    1.291830    1.244571    1.034535   -0.000000   -0.000000    0.020825
   18.000000    1.417930    1.458501    1.261059   -0.000000   -0.000000   -0.015808
   18.500000    1.286790    1.269155    1.053284   -0.000000   -0.000000    0.006674
   19.000000    1.325120    1.257311    1.372710   -0.000000   -0.000000   -0.007177
   19.500000    1.310207    1.396884    1.584339   -0.000000   -0.000000    0.004036
   20.000000    1.640280    1.754304    1.856050   -0.000000   -0.000000    0.073656
   20.500000    1.630989    1.571056    1.687459   -0.000000   -0.000000   -0.033699
   21.000000    1.412315    1.323001    1.455809   -0.000000   -0.000000   -0.053337
   21.500000    1.177407    1.190739    1.380564   -0.000000   -0.000000    0.005131
   22.000000    1.204767    1.331793    1.377944   -0.000000   -0.000000    0.031185
   22.500000    1.082244    1.079758    1.046777   -0.000000   -0.000000   -0.018238
   23.000000    1.077915    1.109212    0.983433   -0.000000   -0.000000    0.022403
```

Every transition under 30 eV was moved up by the 1.742 eV that brings the gap to HSE06's, with its dipole kept, and ε₁ was found again. That takes the mean static permittivity from 2.04 to 1.91, with principal values from 1.89 to 1.92.

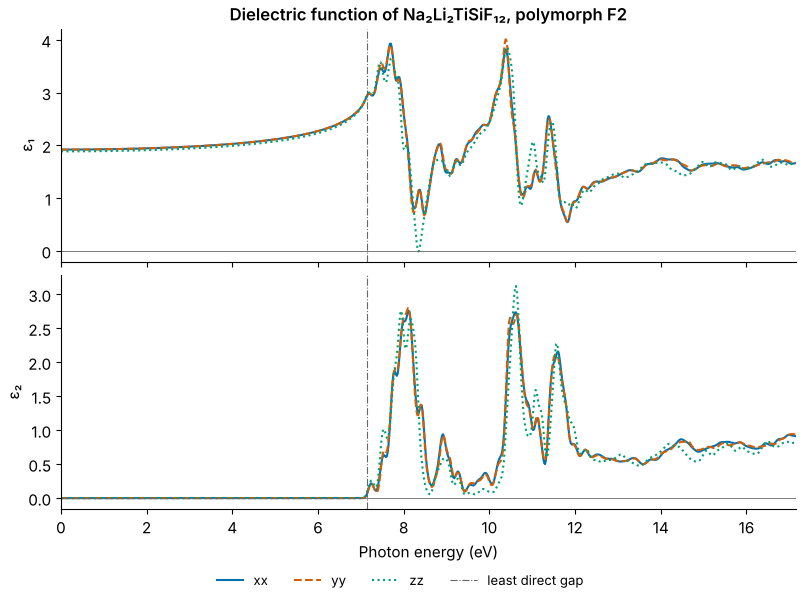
The real (top) and imaginary (bottom) diagonal parts of the dielectric tensor from independent transitions in r²SCAN+rVV10, moved up by 1.74 eV to HSE06's gap, smoothed by 0.05 eV.

The table gives the tensor that results, in the axes above, each value as a mean over 0.02 eV. The complex index is n + ik = √ε, the absorption coefficient is α = 4πk/λ, and the reflectance face on is |(√ε − 1)/(√ε + 1)|². In the table n, k and α are those of the mean of the tensor's diagonal, and R is the mean over its three principal polarisations.

| Energy (eV) | ε₁ xx | ε₁ yy | ε₁ zz | ε₁ xz | ε₂ xx | ε₂ yy | ε₂ zz | ε₂ xz | n | k | α (1/µm) | R (%) |
| --- | --- | --- | --- | --- | --- | --- | --- | --- | --- | --- | --- | --- |
| 0.0 | 1.92 | 1.92 | 1.89 | 0.00 | 0.00 | 0.00 | 0.00 | 0.00 | 1.382 | 0.000 | 0.00 | 2.6 |
| 0.5 | 1.92 | 1.92 | 1.89 | 0.00 | 0.00 | 0.00 | 0.00 | 0.00 | 1.382 | 0.000 | 0.00 | 2.6 |
| 1.0 | 1.93 | 1.93 | 1.89 | 0.00 | 0.00 | 0.00 | 0.00 | 0.00 | 1.384 | 0.000 | 0.00 | 2.6 |
| 1.5 | 1.93 | 1.93 | 1.90 | 0.00 | 0.00 | 0.00 | 0.00 | 0.00 | 1.386 | 0.000 | 0.00 | 2.6 |
| 2.0 | 1.94 | 1.94 | 1.91 | 0.00 | 0.00 | 0.00 | 0.00 | 0.00 | 1.390 | 0.000 | 0.00 | 2.7 |
| 2.5 | 1.96 | 1.96 | 1.92 | 0.00 | 0.00 | 0.00 | 0.00 | 0.00 | 1.395 | 0.000 | 0.00 | 2.7 |
| 3.0 | 1.98 | 1.98 | 1.94 | 0.00 | 0.00 | 0.00 | 0.00 | 0.00 | 1.401 | 0.000 | 0.00 | 2.8 |
| 3.5 | 2.00 | 2.00 | 1.96 | 0.00 | 0.00 | 0.00 | 0.00 | 0.00 | 1.410 | 0.000 | 0.00 | 2.9 |
| 4.0 | 2.03 | 2.03 | 1.99 | 0.00 | 0.00 | 0.00 | 0.00 | 0.00 | 1.420 | 0.000 | 0.00 | 3.0 |
| 4.5 | 2.07 | 2.07 | 2.03 | 0.00 | 0.00 | 0.00 | 0.00 | 0.00 | 1.433 | 0.000 | 0.00 | 3.2 |
| 5.0 | 2.11 | 2.12 | 2.07 | 0.00 | 0.00 | 0.00 | 0.00 | 0.00 | 1.450 | 0.000 | 0.00 | 3.4 |
| 5.5 | 2.18 | 2.18 | 2.14 | 0.00 | 0.00 | 0.00 | 0.00 | 0.00 | 1.472 | 0.000 | 0.00 | 3.6 |
| 6.0 | 2.27 | 2.27 | 2.23 | 0.00 | 0.00 | 0.00 | 0.00 | 0.00 | 1.503 | 0.000 | 0.00 | 4.0 |
| 6.2 | 2.32 | 2.32 | 2.28 | 0.00 | 0.00 | 0.00 | 0.00 | 0.00 | 1.519 | 0.000 | 0.00 | 4.2 |
| 6.3 | 2.35 | 2.35 | 2.31 | 0.00 | 0.00 | 0.00 | 0.00 | 0.00 | 1.528 | 0.000 | 0.00 | 4.4 |
| 6.4 | 2.38 | 2.38 | 2.34 | 0.01 | 0.00 | 0.00 | 0.00 | 0.00 | 1.539 | 0.000 | 0.00 | 4.5 |
| 6.5 | 2.42 | 2.42 | 2.38 | 0.01 | 0.00 | 0.00 | 0.00 | 0.00 | 1.550 | 0.000 | 0.00 | 4.7 |
| 6.6 | 2.46 | 2.46 | 2.42 | 0.01 | 0.00 | 0.00 | 0.00 | 0.00 | 1.564 | 0.000 | 0.00 | 4.8 |
| 6.7 | 2.50 | 2.50 | 2.47 | 0.01 | 0.00 | 0.00 | 0.00 | 0.00 | 1.579 | 0.000 | 0.00 | 5.0 |
| 6.8 | 2.56 | 2.56 | 2.53 | 0.01 | 0.00 | 0.00 | 0.00 | 0.00 | 1.597 | 0.000 | 0.00 | 5.3 |
| 6.9 | 2.63 | 2.63 | 2.60 | 0.01 | 0.00 | 0.00 | 0.00 | 0.00 | 1.618 | 0.000 | 0.00 | 5.6 |
| 7.0 | 2.71 | 2.71 | 2.70 | 0.01 | 0.00 | 0.00 | 0.00 | 0.00 | 1.645 | 0.000 | 0.00 | 6.0 |
| 7.1 | 2.84 | 2.84 | 2.85 | 0.01 | 0.00 | 0.00 | 0.00 | 0.00 | 1.686 | 0.000 | 0.00 | 6.5 |
| 7.2 | 3.09 | 3.11 | 3.05 | 0.02 | 0.24 | 0.20 | 0.26 | -0.06 | 1.758 | 0.066 | 4.84 | 7.6 |
| 7.3 | 2.88 | 2.88 | 2.90 | 0.08 | 0.12 | 0.11 | 0.20 | 0.00 | 1.700 | 0.042 | 3.11 | 6.7 |
| 7.4 | 3.33 | 3.26 | 3.43 | 0.20 | 0.02 | 0.02 | 0.02 | -0.01 | 1.828 | 0.006 | 0.44 | 8.6 |
| 7.5 | 3.53 | 3.60 | 3.58 | -0.17 | 0.71 | 0.83 | 1.12 | 0.20 | 1.903 | 0.232 | 17.66 | 10.3 |
| 7.6 | 3.41 | 3.37 | 3.16 | -0.10 | 0.56 | 0.50 | 0.76 | -0.03 | 1.829 | 0.167 | 12.85 | 8.9 |
| 7.7 | 4.18 | 4.06 | 4.02 | 0.01 | 1.35 | 1.56 | 1.30 | 0.02 | 2.050 | 0.343 | 26.73 | 13.0 |
| 7.8 | 2.86 | 3.07 | 3.05 | -0.07 | 2.03 | 2.02 | 2.17 | -0.05 | 1.822 | 0.569 | 44.96 | 12.1 |
| 7.9 | 3.70 | 3.63 | 3.35 | -0.17 | 1.88 | 1.81 | 2.81 | 0.06 | 1.965 | 0.551 | 44.12 | 13.7 |
| 8.0 | 2.50 | 2.54 | 1.57 | -0.17 | 2.54 | 2.83 | 2.29 | -0.10 | 1.670 | 0.765 | 62.03 | 13.5 |
| 8.1 | 2.43 | 2.25 | 2.26 | -0.01 | 2.83 | 2.96 | 2.74 | -0.02 | 1.729 | 0.822 | 67.49 | 14.9 |
| 8.2 | 0.71 | 0.60 | 0.75 | -0.01 | 2.37 | 2.30 | 2.70 | -0.04 | 1.272 | 0.965 | 80.24 | 16.5 |
| 8.3 | 0.73 | 0.88 | 0.09 | 0.22 | 1.33 | 1.23 | 2.33 | -0.08 | 1.071 | 0.761 | 64.02 | 12.0 |
| 8.4 | 1.43 | 1.40 | 0.38 | -0.03 | 1.88 | 1.89 | 0.63 | 0.02 | 1.201 | 0.610 | 51.94 | 9.1 |
| 8.5 | 0.52 | 0.56 | 0.77 | 0.00 | 0.43 | 0.38 | 0.10 | 0.03 | 0.809 | 0.188 | 16.18 | 2.5 |
| 8.6 | 1.11 | 1.11 | 1.25 | -0.02 | 0.18 | 0.19 | 0.05 | 0.00 | 1.079 | 0.065 | 5.63 | 0.3 |
| 8.7 | 1.80 | 1.82 | 1.92 | -0.04 | 0.10 | 0.08 | 0.08 | -0.02 | 1.359 | 0.032 | 2.78 | 2.3 |
| 8.8 | 2.07 | 2.03 | 1.89 | -0.04 | 0.31 | 0.29 | 0.32 | -0.01 | 1.417 | 0.108 | 9.66 | 3.2 |
| 8.9 | 2.06 | 2.17 | 1.89 | 0.01 | 1.26 | 1.24 | 0.52 | 0.03 | 1.470 | 0.342 | 30.82 | 5.5 |
| 9.0 | 1.37 | 1.46 | 1.59 | -0.01 | 0.60 | 0.58 | 0.50 | 0.01 | 1.234 | 0.227 | 20.73 | 2.1 |
| 9.1 | 1.16 | 1.18 | 1.21 | -0.01 | 0.67 | 0.76 | 0.23 | -0.04 | 1.116 | 0.247 | 22.82 | 1.8 |
| 9.2 | 1.86 | 1.83 | 1.78 | -0.01 | 0.23 | 0.23 | 0.17 | 0.00 | 1.353 | 0.078 | 7.29 | 2.4 |
| 9.3 | 1.59 | 1.64 | 1.61 | 0.00 | 0.42 | 0.41 | 0.35 | 0.00 | 1.279 | 0.153 | 14.45 | 1.9 |
| 9.4 | 1.79 | 1.79 | 1.72 | 0.01 | 0.03 | 0.03 | 0.01 | 0.00 | 1.331 | 0.009 | 0.84 | 2.0 |
| 9.5 | 2.08 | 2.10 | 1.91 | -0.01 | 0.18 | 0.15 | 0.08 | 0.00 | 1.426 | 0.048 | 4.58 | 3.1 |
| 9.6 | 2.08 | 2.07 | 1.98 | 0.01 | 0.15 | 0.21 | 0.07 | -0.01 | 1.430 | 0.049 | 4.75 | 3.2 |
| 9.7 | 2.30 | 2.24 | 2.13 | 0.00 | 0.25 | 0.24 | 0.05 | 0.00 | 1.493 | 0.060 | 5.95 | 4.0 |
| 9.8 | 2.33 | 2.33 | 2.25 | 0.00 | 0.25 | 0.21 | 0.12 | 0.01 | 1.519 | 0.064 | 6.32 | 4.3 |
| 9.9 | 2.39 | 2.41 | 2.29 | -0.02 | 0.38 | 0.45 | 0.13 | -0.01 | 1.540 | 0.105 | 10.52 | 4.7 |
| 10.0 | 2.36 | 2.38 | 2.44 | 0.01 | 0.29 | 0.28 | 0.09 | -0.01 | 1.549 | 0.071 | 7.19 | 4.7 |
| 10.1 | 2.85 | 2.85 | 2.67 | 0.00 | 0.18 | 0.18 | 0.08 | 0.02 | 1.671 | 0.044 | 4.46 | 6.3 |
| 10.2 | 3.10 | 3.06 | 2.95 | 0.04 | 0.52 | 0.61 | 0.21 | -0.06 | 1.748 | 0.128 | 13.22 | 7.6 |
| 10.3 | 3.30 | 3.29 | 3.26 | 0.06 | 0.48 | 0.51 | 0.27 | -0.04 | 1.816 | 0.116 | 12.15 | 8.6 |
| 10.4 | 4.11 | 4.55 | 4.06 | 0.13 | 1.49 | 1.35 | 1.04 | 0.04 | 2.082 | 0.310 | 32.72 | 13.2 |
| 10.5 | 2.97 | 2.45 | 3.79 | -0.05 | 2.48 | 2.43 | 2.02 | -0.01 | 1.859 | 0.622 | 66.15 | 13.4 |
| 10.6 | 2.10 | 2.24 | 2.61 | -0.10 | 2.82 | 2.26 | 3.44 | -0.14 | 1.729 | 0.821 | 88.20 | 14.8 |
| 10.7 | 1.26 | 1.29 | 0.65 | 0.00 | 2.76 | 2.59 | 2.52 | 0.34 | 1.397 | 0.940 | 101.94 | 15.8 |
| 10.8 | 0.97 | 0.90 | 1.05 | -0.03 | 1.56 | 1.63 | 1.19 | 0.07 | 1.168 | 0.624 | 68.26 | 8.2 |
| 10.9 | 1.32 | 1.39 | 1.49 | -0.03 | 1.47 | 1.35 | 0.78 | -0.01 | 1.273 | 0.471 | 51.98 | 5.6 |
| 11.0 | 1.15 | 1.17 | 2.09 | -0.01 | 0.77 | 0.91 | 0.87 | 0.16 | 1.258 | 0.338 | 37.69 | 3.8 |
| 11.1 | 1.68 | 1.80 | 0.83 | -0.12 | 1.30 | 1.35 | 1.91 | 0.06 | 1.328 | 0.572 | 64.35 | 8.4 |
| 11.2 | 1.40 | 1.40 | 1.66 | -0.01 | 0.72 | 0.73 | 1.40 | -0.01 | 1.275 | 0.372 | 42.22 | 4.1 |
| 11.3 | 1.79 | 1.81 | 1.19 | 0.04 | 0.22 | 0.19 | 0.53 | 0.00 | 1.269 | 0.124 | 14.16 | 2.0 |
| 11.4 | 2.77 | 2.80 | 2.57 | 0.02 | 2.65 | 1.86 | 1.09 | -0.30 | 1.733 | 0.539 | 62.31 | 10.8 |
| 11.5 | 1.36 | 1.47 | 2.46 | -0.30 | 2.33 | 1.95 | 1.92 | -0.16 | 1.496 | 0.691 | 80.48 | 11.2 |
| 11.6 | 1.43 | 1.37 | 1.12 | 0.01 | 2.45 | 2.20 | 2.24 | -0.14 | 1.406 | 0.817 | 96.02 | 12.9 |
| 11.7 | 0.88 | 0.71 | 1.17 | 0.06 | 1.68 | 1.61 | 1.51 | -0.06 | 1.175 | 0.680 | 80.68 | 9.7 |
| 11.8 | 0.52 | 0.28 | 1.20 | -0.10 | 1.81 | 1.97 | 1.51 | 0.01 | 1.130 | 0.781 | 93.41 | 12.8 |
| 11.9 | 0.86 | 0.91 | 1.09 | -0.02 | 0.78 | 0.77 | 1.04 | 0.01 | 1.058 | 0.408 | 49.19 | 3.9 |
| 12.0 | 0.99 | 0.92 | 0.72 | 0.00 | 0.86 | 0.81 | 1.05 | 0.03 | 1.033 | 0.439 | 53.35 | 4.6 |
| 12.1 | 1.09 | 1.09 | 0.97 | -0.01 | 0.54 | 0.55 | 0.63 | 0.00 | 1.061 | 0.270 | 33.11 | 1.8 |
| 12.2 | 1.27 | 1.28 | 1.19 | 0.00 | 0.71 | 0.71 | 0.66 | 0.01 | 1.156 | 0.300 | 37.05 | 2.4 |
| 12.3 | 1.13 | 1.14 | 1.05 | -0.01 | 0.64 | 0.66 | 0.80 | -0.01 | 1.099 | 0.319 | 39.82 | 2.5 |
| 12.4 | 1.29 | 1.28 | 1.19 | 0.00 | 0.59 | 0.59 | 0.56 | -0.01 | 1.146 | 0.251 | 31.59 | 1.8 |
| 12.5 | 1.31 | 1.33 | 1.27 | 0.00 | 0.65 | 0.63 | 0.56 | 0.00 | 1.171 | 0.262 | 33.20 | 2.1 |
| 12.6 | 1.30 | 1.31 | 1.31 | 0.03 | 0.63 | 0.61 | 0.49 | 0.01 | 1.170 | 0.247 | 31.58 | 1.9 |
| 12.7 | 1.32 | 1.34 | 1.41 | 0.00 | 0.57 | 0.58 | 0.55 | 0.00 | 1.189 | 0.237 | 30.47 | 1.9 |
| 12.8 | 1.38 | 1.39 | 1.41 | 0.00 | 0.57 | 0.59 | 0.55 | 0.01 | 1.202 | 0.236 | 30.65 | 2.0 |
| 12.9 | 1.39 | 1.39 | 1.46 | -0.01 | 0.58 | 0.57 | 0.58 | 0.00 | 1.213 | 0.237 | 31.02 | 2.1 |
| 13.0 | 1.43 | 1.44 | 1.48 | -0.01 | 0.54 | 0.54 | 0.61 | 0.00 | 1.225 | 0.231 | 30.40 | 2.1 |
| 13.1 | 1.48 | 1.47 | 1.42 | 0.00 | 0.54 | 0.55 | 0.67 | -0.01 | 1.230 | 0.239 | 31.73 | 2.2 |
| 13.2 | 1.51 | 1.50 | 1.39 | 0.00 | 0.54 | 0.54 | 0.55 | -0.01 | 1.231 | 0.220 | 29.47 | 2.0 |
| 13.3 | 1.53 | 1.53 | 1.44 | 0.00 | 0.59 | 0.57 | 0.53 | -0.01 | 1.245 | 0.226 | 30.52 | 2.2 |
| 13.4 | 1.51 | 1.52 | 1.47 | 0.01 | 0.60 | 0.60 | 0.50 | 0.00 | 1.245 | 0.228 | 30.90 | 2.2 |
| 13.5 | 1.49 | 1.50 | 1.53 | 0.00 | 0.53 | 0.53 | 0.47 | 0.00 | 1.244 | 0.204 | 27.93 | 2.0 |
| 13.6 | 1.59 | 1.59 | 1.63 | 0.00 | 0.49 | 0.49 | 0.50 | 0.00 | 1.280 | 0.192 | 26.44 | 2.2 |
| 13.7 | 1.66 | 1.66 | 1.66 | 0.00 | 0.55 | 0.55 | 0.58 | 0.00 | 1.307 | 0.213 | 29.58 | 2.6 |
| 13.8 | 1.64 | 1.65 | 1.65 | 0.00 | 0.57 | 0.57 | 0.60 | 0.00 | 1.303 | 0.223 | 31.17 | 2.6 |
| 13.9 | 1.69 | 1.70 | 1.67 | -0.01 | 0.56 | 0.57 | 0.64 | 0.00 | 1.319 | 0.223 | 31.45 | 2.8 |
| 14.0 | 1.77 | 1.75 | 1.68 | -0.01 | 0.62 | 0.65 | 0.69 | -0.01 | 1.338 | 0.244 | 34.65 | 3.2 |
| 14.1 | 1.74 | 1.71 | 1.67 | 0.00 | 0.70 | 0.68 | 0.75 | -0.01 | 1.334 | 0.267 | 38.16 | 3.3 |
| 14.2 | 1.73 | 1.73 | 1.59 | 0.00 | 0.72 | 0.71 | 0.81 | -0.01 | 1.327 | 0.282 | 40.61 | 3.4 |
| 14.3 | 1.74 | 1.75 | 1.52 | 0.01 | 0.77 | 0.77 | 0.76 | 0.00 | 1.324 | 0.289 | 41.88 | 3.5 |
| 14.4 | 1.72 | 1.70 | 1.51 | 0.00 | 0.84 | 0.81 | 0.77 | 0.00 | 1.318 | 0.305 | 44.55 | 3.6 |
| 14.5 | 1.60 | 1.64 | 1.42 | 0.01 | 0.87 | 0.83 | 0.71 | -0.01 | 1.286 | 0.314 | 46.13 | 3.4 |
| 14.6 | 1.56 | 1.62 | 1.44 | 0.00 | 0.82 | 0.81 | 0.63 | 0.01 | 1.275 | 0.294 | 43.52 | 3.1 |
| 14.7 | 1.50 | 1.49 | 1.46 | 0.01 | 0.74 | 0.75 | 0.55 | 0.01 | 1.249 | 0.273 | 40.67 | 2.7 |
| 14.8 | 1.52 | 1.54 | 1.55 | 0.00 | 0.70 | 0.72 | 0.54 | 0.00 | 1.267 | 0.258 | 38.76 | 2.7 |
| 14.9 | 1.61 | 1.60 | 1.63 | 0.00 | 0.67 | 0.70 | 0.54 | 0.00 | 1.293 | 0.247 | 37.25 | 2.8 |
| 15.0 | 1.64 | 1.62 | 1.73 | -0.01 | 0.72 | 0.73 | 0.66 | -0.02 | 1.316 | 0.267 | 40.52 | 3.2 |
| 15.1 | 1.66 | 1.64 | 1.58 | 0.01 | 0.74 | 0.77 | 0.72 | 0.00 | 1.307 | 0.285 | 43.62 | 3.2 |
| 15.2 | 1.65 | 1.60 | 1.62 | 0.01 | 0.76 | 0.74 | 0.59 | 0.00 | 1.302 | 0.267 | 41.13 | 3.0 |
| 15.3 | 1.67 | 1.66 | 1.68 | 0.00 | 0.78 | 0.74 | 0.72 | -0.01 | 1.322 | 0.282 | 43.76 | 3.4 |
| 15.4 | 1.65 | 1.66 | 1.67 | 0.01 | 0.83 | 0.80 | 0.74 | 0.02 | 1.323 | 0.298 | 46.54 | 3.5 |
| 15.5 | 1.63 | 1.60 | 1.66 | -0.01 | 0.82 | 0.80 | 0.75 | 0.00 | 1.311 | 0.301 | 47.23 | 3.4 |
| 15.6 | 1.59 | 1.61 | 1.54 | -0.01 | 0.83 | 0.76 | 0.83 | -0.02 | 1.295 | 0.312 | 49.27 | 3.4 |
| 15.7 | 1.58 | 1.62 | 1.54 | 0.01 | 0.81 | 0.79 | 0.71 | 0.00 | 1.292 | 0.298 | 47.42 | 3.3 |
| 15.8 | 1.60 | 1.62 | 1.63 | 0.01 | 0.83 | 0.82 | 0.70 | -0.02 | 1.307 | 0.300 | 47.98 | 3.4 |
| 15.9 | 1.53 | 1.57 | 1.56 | 0.02 | 0.82 | 0.82 | 0.79 | 0.01 | 1.286 | 0.316 | 50.87 | 3.4 |
| 16.0 | 1.56 | 1.58 | 1.55 | 0.00 | 0.76 | 0.76 | 0.68 | 0.02 | 1.282 | 0.286 | 46.33 | 3.1 |
| 16.1 | 1.57 | 1.58 | 1.58 | -0.02 | 0.73 | 0.78 | 0.67 | 0.00 | 1.287 | 0.283 | 46.12 | 3.1 |
| 16.2 | 1.60 | 1.62 | 1.62 | 0.00 | 0.73 | 0.74 | 0.64 | -0.01 | 1.299 | 0.272 | 44.63 | 3.1 |
| 16.3 | 1.64 | 1.63 | 1.71 | 0.00 | 0.73 | 0.76 | 0.67 | 0.00 | 1.317 | 0.272 | 44.93 | 3.2 |
| 16.4 | 1.69 | 1.66 | 1.72 | 0.00 | 0.81 | 0.76 | 0.79 | -0.02 | 1.334 | 0.296 | 49.14 | 3.6 |
| 16.5 | 1.63 | 1.69 | 1.64 | 0.01 | 0.80 | 0.78 | 0.86 | -0.01 | 1.321 | 0.308 | 51.44 | 3.6 |
| 16.6 | 1.68 | 1.66 | 1.57 | -0.01 | 0.77 | 0.84 | 0.78 | -0.01 | 1.314 | 0.302 | 50.78 | 3.5 |
| 16.7 | 1.74 | 1.74 | 1.63 | 0.03 | 0.85 | 0.79 | 0.74 | -0.02 | 1.337 | 0.297 | 50.34 | 3.6 |
| 16.8 | 1.69 | 1.70 | 1.68 | 0.01 | 0.86 | 0.88 | 0.79 | 0.01 | 1.338 | 0.315 | 53.59 | 3.8 |
| 16.9 | 1.72 | 1.73 | 1.66 | 0.02 | 0.89 | 0.89 | 0.83 | -0.03 | 1.344 | 0.323 | 55.27 | 4.0 |
| 17.0 | 1.64 | 1.69 | 1.60 | 0.03 | 0.95 | 0.93 | 0.81 | 0.01 | 1.326 | 0.337 | 58.11 | 4.0 |
| 17.1 | 1.65 | 1.66 | 1.67 | 0.03 | 0.93 | 0.95 | 0.81 | 0.01 | 1.332 | 0.336 | 58.27 | 4.0 |
| 17.5 | 1.64 | 1.59 | 1.62 | 0.01 | 1.00 | 0.98 | 0.89 | 0.02 | 1.323 | 0.362 | 64.16 | 4.3 |
| 18.0 | 1.60 | 1.65 | 1.62 | -0.03 | 0.84 | 0.87 | 0.83 | 0.03 | 1.314 | 0.322 | 58.70 | 3.7 |
| 18.5 | 1.62 | 1.66 | 1.56 | 0.02 | 1.03 | 1.09 | 1.05 | 0.02 | 1.331 | 0.397 | 74.46 | 4.8 |
| 19.0 | 1.63 | 1.56 | 1.57 | 0.01 | 1.12 | 1.10 | 0.90 | -0.01 | 1.320 | 0.394 | 75.88 | 4.7 |
| 19.5 | 1.60 | 1.69 | 1.79 | 0.03 | 1.35 | 1.34 | 1.09 | 0.01 | 1.379 | 0.456 | 90.11 | 6.0 |
| 20.0 | 1.13 | 1.27 | 1.29 | -0.02 | 1.33 | 1.27 | 1.14 | 0.01 | 1.221 | 0.511 | 103.50 | 6.0 |
| 20.5 | 1.41 | 1.42 | 1.58 | 0.02 | 1.36 | 1.28 | 1.27 | -0.02 | 1.311 | 0.498 | 103.39 | 6.2 |
| 21.0 | 1.33 | 1.37 | 1.48 | 0.00 | 1.24 | 1.31 | 1.42 | 0.00 | 1.286 | 0.514 | 109.48 | 6.3 |
| 21.5 | 1.31 | 1.36 | 1.39 | -0.03 | 1.58 | 1.68 | 1.91 | -0.02 | 1.331 | 0.647 | 141.08 | 9.0 |
| 22.0 | 0.64 | 0.73 | 0.82 | -0.07 | 1.60 | 1.75 | 1.56 | 0.04 | 1.123 | 0.729 | 162.58 | 10.9 |
| 22.5 | 0.74 | 0.63 | 0.63 | 0.06 | 1.54 | 1.50 | 1.50 | 0.03 | 1.077 | 0.702 | 160.00 | 10.4 |
| 23.0 | 0.62 | 0.56 | 0.62 | 0.04 | 1.36 | 1.42 | 1.41 | -0.03 | 1.030 | 0.678 | 158.12 | 10.1 |
| 23.5 | 0.45 | 0.52 | 0.46 | 0.04 | 1.30 | 1.17 | 1.27 | -0.01 | 0.952 | 0.655 | 156.05 | 10.2 |
| 24.0 | 0.41 | 0.36 | 0.25 | -0.06 | 1.09 | 1.05 | 1.11 | -0.04 | 0.859 | 0.630 | 153.29 | 10.9 |
| 24.5 | 0.38 | 0.39 | 0.42 | 0.06 | 1.07 | 1.06 | 0.93 | 0.00 | 0.863 | 0.591 | 146.81 | 9.6 |
| 25.0 | 0.42 | 0.27 | 0.35 | 0.01 | 0.97 | 0.92 | 0.93 | 0.05 | 0.820 | 0.572 | 144.82 | 9.9 |

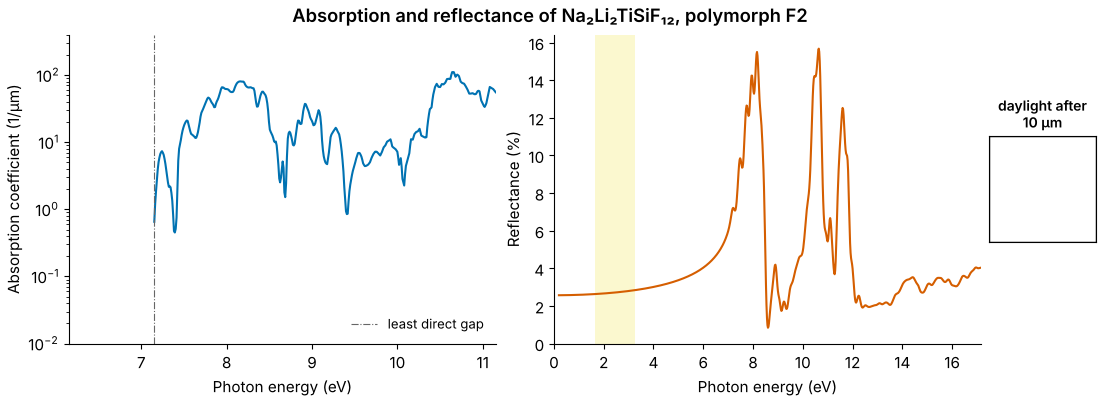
The absorption coefficient of the mean permittivity (left), and the reflectance face on as a mean over polarisations, smoothed by 0.05 eV (middle), moved up by 1.74 eV to HSE06's gap. Yellow marks the visible range. The square is the colour of daylight after 10 µm of the crystal, with no loss to reflection.

Daylight that has passed 10 µm of the crystal has the CIELAB coordinates L* 100, a* 0, b* 0, which is colourless. With no shift it has L* 100, a* 0, b* 0, which is colourless. Daylight and the eye are the CIE's standards, D65 and the observer of 1931.

These are the most prominent peaks of the mean ε₂ between bands below 17 eV, after smoothing by 0.1 eV. The shares are those of the transitions within 0.25 eV of each, by the shells on which they start and end.

| Energy (eV) | ε₂ | Largest shares |
| --- | --- | --- |
| 8.06 | 2.52 | F p → Ti d 85% and F p → F p 12% |
| 8.94 | 0.67 | F p → Ti d 83% and F p → F p 12% |
| 10.60 | 2.55 | F p → Ti d 78% and F p → F p 17% |
| 11.58 | 1.93 | F p → Ti d 73% and F p → F p 16% |
| 14.44 | 0.79 | F p → F p 36%, F p → F s 24% and F p → Na s 11% |

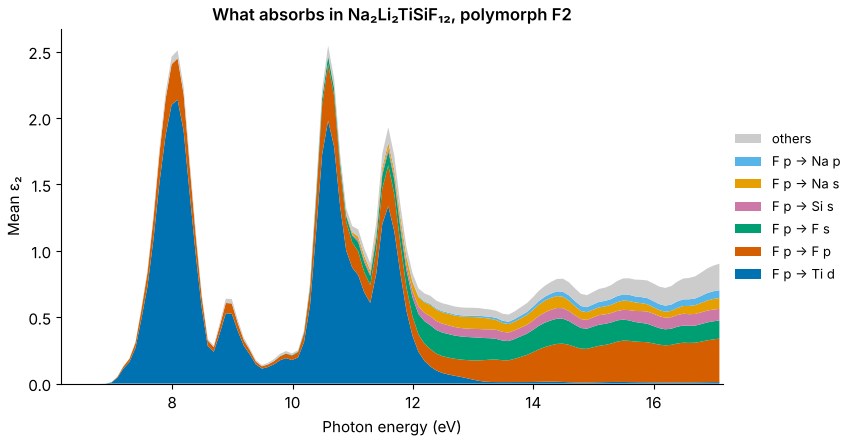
The mean ε₂, moved up by 1.74 eV to HSE06's gap, smoothed by 0.1 eV and split by the shells on which its transitions start and end. The shares are those at the coarser mesh's points, by the states' weights in the atoms' spheres.

#### Energy loss and films

A fast electron loses energy in proportion to −Im(1/ε), which peaks at a plasmon, where ε₁ passes through zero. A peak at which ε₁ stays far from zero comes from transitions between bands, and the main plasmon can lie above the range shown. Local fields, which are left out, move such peaks, and transitions above 30 eV count here only by their static part. The curve is highest near the end of its range, and isn't reliable there, since local fields can damp such a rise strongly and the calculated bands are running out.

A free-standing film of thickness d passes the share |(1 − r²) e^(iδ) / (1 − r² e^(2iδ))|² of the light, with r = (√ε − 1)/(√ε + 1) and δ = 2π √ε d/λ. The table gives it in %, for the mean permittivity.

| Wavelength (nm) | 50 nm | 200 nm | 1000 nm |
| --- | --- | --- | --- |
| 193 | 93.5 | 93.8 | 99.9 |
| 248 | 88.2 | 90.1 | 91.0 |
| 355 | 90.1 | 89.8 | 99.6 |
| 405 | 91.5 | 90.6 | 99.4 |
| 486 | 93.4 | 97.7 | 94.3 |
| 589 | 95.1 | 99.7 | 93.8 |
| 656 | 95.9 | 97.7 | 95.2 |
| 1064 | 98.3 | 90.2 | 91.0 |
| 1550 | 99.2 | 91.9 | 95.9 |
| 2500 | 99.7 | 95.7 | 98.9 |

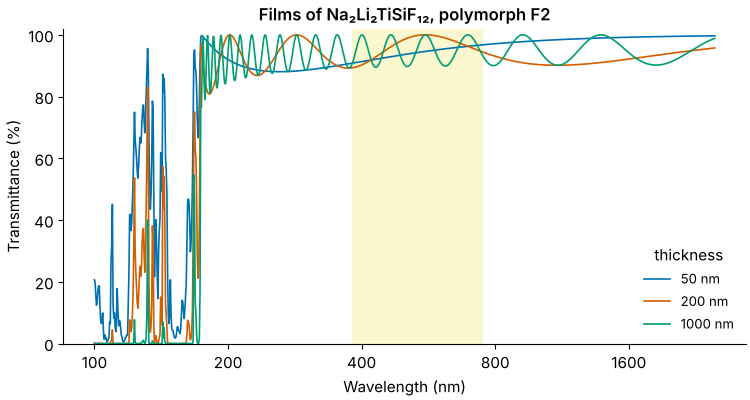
The transmittance of free-standing films of fine grains, with their interference fringes, moved up by 1.74 eV to HSE06's gap. Yellow marks the visible range.

#### Refractive index

Under the gap the principal indices are the roots of the tensor's eigenvalues, and the birefringence is the greatest less the least. The lattice's part, which lowers the index in the infrared, is left out.

| Wavelength (nm) | Least | Middle | Greatest | Mean | Birefringence |
| --- | --- | --- | --- | --- | --- |
| 193 | 1.533 | 1.546 | 1.546 | 1.541 | 0.013 |
| 248 | 1.440 | 1.454 | 1.454 | 1.450 | 0.014 |
| 355 | 1.401 | 1.414 | 1.414 | 1.409 | 0.013 |
| 405 | 1.394 | 1.407 | 1.407 | 1.402 | 0.013 |
| 486 | 1.387 | 1.400 | 1.400 | 1.396 | 0.013 |
| 589 | 1.382 | 1.395 | 1.395 | 1.391 | 0.013 |
| 656 | 1.381 | 1.393 | 1.393 | 1.389 | 0.013 |
| 1064 | 1.376 | 1.389 | 1.389 | 1.384 | 0.013 |
| 1550 | 1.375 | 1.387 | 1.387 | 1.383 | 0.013 |
| 2500 | 1.374 | 1.386 | 1.386 | 1.382 | 0.013 |
| 5000 | 1.374 | 1.386 | 1.386 | 1.382 | 0.013 |

The Abbe number is (n₅₈₉ − 1)/(n₄₈₆ − n₆₅₆) = 0.3910/0.00649 = 60. Infrared phonons and excitons, which are missing, would both lower it.

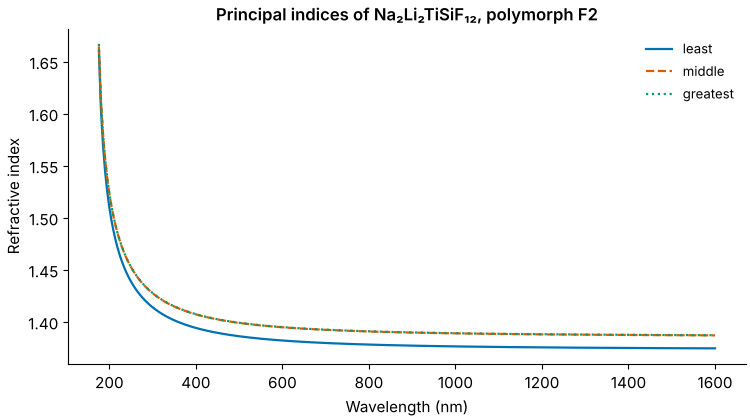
The three principal refractive indices where the crystal doesn't absorb by direct transitions, moved up by 1.74 eV to HSE06's gap. The lattice's part is left out.

Up to 5.36 eV the mean permittivity fits Sellmeier's form n² = 1.4551 + 0.4543 λ²/(λ² − 0.01828), with λ in µm, and misses by 2.1e-04 as a root mean square. From it come the group index, n − λ dn/dλ, and the dispersion of the group velocity, λ³/(2πc²) d²n/dλ². The lattice's part, which turns the dispersion negative in the infrared, is left out.

| Wavelength (nm) | Index | Group index | Dispersion (fs²/mm) |
| --- | --- | --- | --- |
| 248 | 1.450 | 1.638 | 378 |
| 355 | 1.409 | 1.473 | 146 |
| 405 | 1.402 | 1.448 | 114 |
| 486 | 1.396 | 1.425 | 84 |
| 589 | 1.391 | 1.410 | 64 |
| 656 | 1.389 | 1.404 | 56 |
| 1064 | 1.385 | 1.390 | 32 |
| 1550 | 1.383 | 1.386 | 21 |
| 2500 | 1.382 | 1.383 | 13 |

#### Excitons

The gap is indirect, so this is the exciton between the two band edges, and not the one that light makes directly. The band structure's run gave the edges' curvatures along x, y and z, as inverse masses in units of the free electron's: -0.005, 0.031, 0.079 for holes and 0.000, 0.010, 0.031 for electrons. Their means are 0.035 and 0.014, so the reduced mass is μ = 1/(0.035 + 0.014) = 20.548. With the electronic permittivity ε = 1.91, the hydrogen model binds an exciton by 13.606 eV × μ/ε² = 76697 meV, at a radius of 0.529 Å × ε/μ = 0.0 Å. That radius is under 8 Å, the least at which the model is trusted here, so the number only says that the exciton is tightly bound.

#### Error bars

Each value was found again from the coarser mesh's spectrum, and with the gap raised by its own error bar. Its error bar is the root of the sum of the two changes' squares. That covers the sampling of the Brillouin zone alone. The last column has each value with r²SCAN+rVV10's own gap, and so shows how much it hangs on the functional. Neither covers excitons, local fields or the lattice's motion.

|  | Finer mesh | Coarser mesh | Gap raised by its error bar | ± | With no shift |
| --- | --- | --- | --- | --- | --- |
| Mean electronic permittivity after the shift | 1.909 | 1.912 | 1.909 | 0.003 | 2.041 |
| Least principal permittivity | 1.886 | 1.888 | 1.886 | 0.002 | 2.014 |
| Greatest principal permittivity | 1.921 | 1.924 | 1.921 | 0.003 | 2.054 |
| Mean index at 589 nm | 1.3910 | 1.3920 | 1.3910 | 0.0010 | 1.4451 |
| Birefringence at 589 nm without local fields | 0.0129 | 0.0133 | 0.0129 | 0.0004 | 0.0145 |
| Abbe number | 60.2 | 60.1 | 60.2 | 0.1 | 36.6 |
| Energy at which absorption first reaches 1 per µm (eV) | 7.159 | 7.160 | 7.160 | 0.001 | 5.423 |
| Absorption 0.5 eV above the least direct gap (1/µm) | 12.51 | 15.52 | 12.55 | 3.00 | 9.53 |
| Absorption 1 eV above the least direct gap (1/µm) | 80.36 | 66.23 | 80.33 | 14.12 | 62.78 |
| Reflectance at 589 nm (%) | 2.67 | 2.69 | 2.67 | 0.01 | 3.31 |

The error bar of HSE06's gaps is the 0.0009 eV between its two meshes, and covers the mesh alone.

#### Limits

The shift rests on HSE06. Another hybrid can give another gap, which the error bars don't cover.

The exciton's radius is too small for the hydrogen model, so its binding is only a rough size.

Local fields differ between the axes, so they can change the birefringence by far more than its error bar here. A self-consistent response to a field includes them, and this spectrum doesn't.

HSE06's gap may not have fully settled, since a run with more cycles gives a slightly different one. The error bars don't cover that.



Further known sources of error: the limited number of empty bands; the electrons' incomplete convergence.

## Carrier masses of Na2Li2TiSiF12 (F2)

The bands are VASP's, in r²SCAN, with a Hubbard U where the polymorph has one.

The values are those of one ordering, S19, which stands for 98% of the polymorph at 300 K. The other orderings are left out, and so is the scattering by disorder.

### The bands

The cell, in Å, is the one relaxed in r²SCAN+rVV10, with 54 atoms. Tensors below are in its Cartesian frame, directions in square brackets are the nearest short multiples of its vectors, within 8°, and k-points are fractions of its reciprocal vectors.

```
    7.4739    -4.3179     0.0010
    7.4739     4.3179     0.0010
    2.4895    -4.3179     9.4865
```

The density was found in r²SCAN without spin–orbit coupling, in VASP, with plane waves to 500 eV on a 4×4×4 mesh. rVV10, which serves the forces, is left out.

VASP printed these iterations, with the energy, its change and the residuals:

```
       N       E                     dE             d eps       ncg     rms          rms(c)
DAV:   1    -0.415598245907E+03   -0.41560E+03   -0.77462E+00 16860   0.162E+01    0.544E+00
DAV:   2    -0.415130286200E+03    0.46796E+00   -0.12259E+00 19995   0.980E+00    0.338E+00
DAV:   3    -0.415108810128E+03    0.21476E-01   -0.13452E-01 20820   0.296E+00    0.217E+00
DAV:   4    -0.415109384558E+03   -0.57443E-03   -0.42657E-02 19500   0.958E-01    0.315E-01
DAV:   5    -0.415107284886E+03    0.20997E-02   -0.76068E-03 20040   0.646E-01    0.983E-02
DAV:   6    -0.415107333356E+03   -0.48470E-04   -0.11686E-03 17535   0.153E-01    0.509E-02
DAV:   7    -0.415107305601E+03    0.27755E-04   -0.39167E-05  8400   0.624E-02    0.384E-02
DAV:   8    -0.415107201112E+03    0.10449E-03   -0.40456E-05  8010   0.604E-02    0.813E-03
DAV:   9    -0.415107195954E+03    0.51577E-05   -0.28955E-05  7725   0.473E-02
   1 F= -.41510720E+03 E0= -.41510720E+03  d E =-.312061E-29
```

Transport needs the bands' slopes within a few kT of each edge, which a uniform mesh smooths over where a valley is narrow. So the levels were found on a 6×6×6 mesh. No band bends sharply enough near an edge to need a finer spacing there. The mesh has 68 distinct k-points. 52 valence and 9 conduction bands come within 1.2 eV of the edges, and BoltzTraP2 fitted each by a Fourier series that reaches 105 Å in real space. The density, the levels and the fit took 1594 s on 60 CPUs (Intel Xeon).

These are the levels in eV that VASP returned at those k-points, beginning with the nearest to either edge. V1 is the highest valence level and C1 the lowest conduction level.

| k | V3 | V2 | V1 | C1 | C2 | C3 |
| --- | --- | --- | --- | --- | --- | --- |
| (0.5, 0.5, 0.5) | −2.0112 | −2.0088 | −1.9862 | 3.4236 | 3.4443 | 3.4523 |
| (0, 0, 0) | −2.0297 | −2.0022 | −1.9993 | 3.4155 | 3.4411 | 3.4427 |
| (0.333, 0.333, 0.333) | −2.0159 | −2.0108 | −1.9867 | 3.4214 | 3.4432 | 3.4498 |
| (0.167, 0.167, 0) | −2.0261 | −2.0023 | −2.0001 | 3.4161 | 3.4418 | 3.4426 |
| (0.5, 0.5, 0.333) | −2.0159 | −2.0100 | −1.9871 | 3.4220 | 3.4434 | 3.4496 |
| (0.167, 0.167, 0.333) | −2.0163 | −2.0066 | −1.9874 | 3.4199 | 3.4429 | 3.4501 |
| (0, 0, 0.167) | −2.0254 | −2.0078 | −1.9916 | 3.4168 | 3.4412 | 3.4453 |
| (0, 0.167, 0) | −2.0268 | −2.0014 | −1.9961 | 3.4169 | 3.4418 | 3.4440 |
| (0, 0.167, −0.167) | −2.0257 | −2.0060 | −1.9936 | 3.4169 | 3.4417 | 3.4441 |
| (0.333, 0.333, 0) | −2.0263 | −2.0034 | −1.9970 | 3.4170 | 3.4421 | 3.4430 |
| (0.333, 0.5, 0.333) | −2.0105 | −2.0073 | −1.9879 | 3.4230 | 3.4441 | 3.4508 |
| (0.167, 0.167, −0.167) | −2.0187 | −2.0120 | −1.9935 | 3.4172 | 3.4417 | 3.4452 |
| (0.167, 0.167, 0.167) | −2.0296 | −2.0071 | −1.9918 | 3.4174 | 3.4416 | 3.4452 |
| (0.333, 0.333, 0.5) | −2.0125 | −2.0045 | −1.9882 | 3.4229 | 3.4444 | 3.4521 |
| (0.5, 0.5, 0) | −2.0208 | −2.0045 | −1.9932 | 3.4176 | 3.4420 | 3.4437 |
| (0.167, 0.333, −0.167) | −2.0163 | −2.0072 | −1.9956 | 3.4177 | 3.4423 | 3.4443 |
| (0.167, 0.333, 0) | −2.0210 | −2.0026 | −1.9974 | 3.4178 | 3.4425 | 3.4440 |
| (0.333, −0.333, 0.333) | −2.0135 | −2.0029 | −1.9887 | 3.4230 | 3.4443 | 3.4494 |
| (0.333, 0.5, 0.5) | −2.0133 | −2.0035 | −1.9890 | 3.4230 | 3.4441 | 3.4508 |
| (0.333, 0.333, −0.167) | −2.0192 | −2.0093 | −1.9919 | 3.4183 | 3.4423 | 3.4453 |
| (0.333, 0.333, 0.167) | −2.0237 | −2.0106 | −1.9908 | 3.4185 | 3.4423 | 3.4451 |
| (0.333, 0.5, 0) | −2.0144 | −2.0071 | −1.9939 | 3.4185 | 3.4430 | 3.4442 |
| (0.333, 0.5, −0.167) | −2.0139 | −2.0067 | −1.9936 | 3.4185 | 3.4428 | 3.4445 |
| (0, 0.5, 0.5) | −2.0099 | −2.0046 | −1.9894 | 3.4212 | 3.4432 | 3.4489 |
| (0, 0.167, 0.167) | −2.0186 | −2.0050 | −1.9898 | 3.4187 | 3.4421 | 3.4475 |
| (0, 0.167, −0.333) | −2.0176 | −2.0095 | −1.9900 | 3.4187 | 3.4423 | 3.4475 |
| (0.167, −0.167, 0.167) | −2.0306 | −1.9995 | −1.9935 | 3.4188 | 3.4431 | 3.4449 |
| (0, 0.333, −0.333) | −2.0132 | −2.0078 | −1.9896 | 3.4198 | 3.4428 | 3.4471 |
| (0.167, −0.333, 0.333) | −2.0249 | −2.0007 | −1.9896 | 3.4212 | 3.4438 | 3.4476 |
| (0.333, 0.5, 0.167) | −2.0137 | −2.0095 | −1.9896 | 3.4207 | 3.4431 | 3.4475 |
| (0, 0, 0.333) | −2.0123 | −2.0059 | −1.9897 | 3.4191 | 3.4428 | 3.4498 |
| (0, 0.333, −0.167) | −2.0189 | −2.0028 | −1.9929 | 3.4190 | 3.4432 | 3.4452 |
| (0.5, 0.5, 0.167) | −2.0170 | −2.0109 | −1.9901 | 3.4190 | 3.4424 | 3.4452 |
| (0.167, −0.333, 0.5) | −2.0182 | −2.0019 | −1.9898 | 3.4212 | 3.4434 | 3.4487 |
| (0.167, 0.333, 0.333) | −2.0104 | −2.0034 | −1.9899 | 3.4219 | 3.4440 | 3.4507 |
| (0.167, −0.167, 0) | −2.0247 | −2.0023 | −1.9906 | 3.4193 | 3.4427 | 3.4467 |
| (0.167, −0.167, 0.5) | −2.0146 | −2.0064 | −1.9902 | 3.4207 | 3.4436 | 3.4487 |
| (0.333, −0.333, 0.167) | −2.0176 | −2.0007 | −1.9902 | 3.4221 | 3.4437 | 3.4491 |
| (0, 0.333, 0) | −2.0182 | −1.9990 | −1.9948 | 3.4195 | 3.4430 | 3.4466 |
| (0.167, 0.5, −0.167) | −2.0109 | −2.0027 | −1.9970 | 3.4196 | 3.4437 | 3.4452 |
| (0, 0.333, 0.5) | −2.0121 | −2.0061 | −1.9904 | 3.4212 | 3.4435 | 3.4490 |
| (0.333, 0.333, −0.333) | −2.0146 | −2.0062 | −1.9904 | 3.4212 | 3.4435 | 3.4496 |
| (0.167, 0.333, 0.167) | −2.0171 | −2.0063 | −1.9906 | 3.4197 | 3.4426 | 3.4476 |
| (0.167, 0.333, −0.333) | −2.0142 | −2.0062 | −1.9930 | 3.4197 | 3.4428 | 3.4477 |
| (0.167, 0.167, −0.333) | −2.0110 | −2.0043 | −1.9935 | 3.4198 | 3.4432 | 3.4497 |
| (0.333, −0.333, −0.167) | −2.0092 | −2.0063 | −1.9951 | 3.4199 | 3.4443 | 3.4450 |
| (0, 0.5, 0.333) | −2.0127 | −2.0040 | −1.9907 | 3.4212 | 3.4437 | 3.4477 |
| (0.333, 0.5, −0.333) | −2.0169 | −2.0049 | −1.9907 | 3.4206 | 3.4431 | 3.4476 |
| (0.167, 0.5, 0.333) | −2.0123 | −2.0013 | −1.9908 | 3.4225 | 3.4444 | 3.4492 |
| (0.167, 0.5, 0) | −2.0134 | −2.0011 | −1.9955 | 3.4202 | 3.4434 | 3.4467 |
| (0, 0.167, 0.333) | −2.0101 | −2.0024 | −1.9910 | 3.4207 | 3.4441 | 3.4502 |
| (0.167, 0.5, −0.333) | −2.0126 | −2.0014 | −1.9939 | 3.4203 | 3.4432 | 3.4472 |
| (0, 0, 0.5) | −2.0080 | −1.9981 | −1.9948 | 3.4204 | 3.4447 | 3.4512 |
| (0.167, 0.5, 0.167) | −2.0122 | −2.0024 | −1.9912 | 3.4216 | 3.4437 | 3.4490 |
| (0.167, −0.333, 0.167) | −2.0225 | −1.9997 | −1.9912 | 3.4211 | 3.4439 | 3.4474 |
| (0.333, −0.333, 0) | −2.0150 | −2.0014 | −1.9932 | 3.4206 | 3.4436 | 3.4470 |
| (0, 0.167, 0.5) | −2.0098 | −2.0016 | −1.9932 | 3.4207 | 3.4442 | 3.4502 |
| (0, 0.5, 0) | −2.0150 | −1.9986 | −1.9939 | 3.4208 | 3.4436 | 3.4484 |
| (0, 0.333, 0.167) | −2.0120 | −2.0011 | −1.9920 | 3.4209 | 3.4436 | 3.4488 |
| (0, 0.5, 0.167) | −2.0146 | −2.0015 | −1.9927 | 3.4210 | 3.4441 | 3.4472 |
| (0.167, −0.333, 0) | −2.0200 | −1.9979 | −1.9933 | 3.4210 | 3.4436 | 3.4484 |
| (0.167, −0.333, −0.167) | −2.0147 | −2.0025 | −1.9943 | 3.4211 | 3.4443 | 3.4472 |
| (0.167, 0.167, 0.5) | −2.0088 | −2.0007 | −1.9920 | 3.4212 | 3.4446 | 3.4517 |
| (0.167, −0.333, −0.333) | −2.0111 | −2.0070 | −1.9924 | 3.4212 | 3.4441 | 3.4475 |
| (0.167, −0.167, −0.333) | −2.0117 | −2.0064 | −1.9929 | 3.4214 | 3.4446 | 3.4486 |
| (0.167, 0.5, 0.5) | −2.0177 | −1.9982 | −1.9922 | 3.4218 | 3.4437 | 3.4492 |
| (0, 0.333, 0.333) | −2.0076 | −2.0043 | −1.9927 | 3.4218 | 3.4446 | 3.4489 |
| (0.167, 0.333, 0.5) | −2.0101 | −1.9988 | −1.9950 | 3.4218 | 3.4442 | 3.4505 |

BoltzTraP2 returned −1.9862 eV for the valence band's top and 3.4155 eV for the conduction band's bottom. Their difference is a gap of 5.402 eV, against 5.405 eV in the run that relaxed the cell, which had rVV10 and other settings. A semilocal gap is too narrow, and a hybrid functional widens it by mixing in exact exchange. In separate runs in our DFT code, the dielectric-dependent hybrid of r²SCAN made this state's gap 5.705 eV wider than r²SCAN did, so for transport the two sides were moved that much further apart. That matters only for carriers that heat excites across it, and leaves the masses as they are.

A series can swing between its points, so 40 further k-points beside the edges were calculated and kept out of the fit:

| k | V1 calculated | V1 fitted | C1 calculated | C1 fitted |
| --- | --- | --- | --- | --- |
| (0.005, −0.012, −0.002) | −1.9991 | −1.9992 | 3.4155 | 3.4155 |
| (−0.026, −0.009, −0.007) | −1.9992 | −1.9992 | 3.4156 | 3.4155 |
| (−0.016, 0.032, −0.063) | −1.9976 | −1.9982 | 3.4157 | 3.4157 |
| (−0.068, 0.059, −0.03) | −1.9971 | −1.9969 | 3.4162 | 3.4162 |
| (0.005, −0.012, 0.164) | −1.9920 | −1.9922 | 3.4167 | 3.4167 |
| (−0.026, −0.009, 0.159) | −1.9917 | −1.9916 | 3.4168 | 3.4168 |
| (−0.016, 0.032, 0.103) | −1.9932 | −1.9939 | 3.4164 | 3.4164 |
| (−0.068, 0.059, 0.136) | −1.9902 | −1.9902 | 3.4176 | 3.4176 |
| (0.005, 0.155, −0.002) | −1.9967 | −1.9965 | 3.4167 | 3.4167 |
| (−0.026, 0.158, −0.007) | −1.9956 | −1.9956 | 3.4170 | 3.4170 |
| (−0.016, 0.199, −0.063) | −1.9967 | −1.9959 | 3.4173 | 3.4173 |
| (−0.068, 0.226, −0.03) | −1.9942 | −1.9941 | 3.4186 | 3.4185 |
| (0.005, 0.155, −0.169) | −1.9936 | −1.9936 | 3.4168 | 3.4168 |
| (−0.026, 0.158, −0.174) | −1.9935 | −1.9934 | 3.4170 | 3.4170 |
| (−0.016, 0.199, −0.23) | −1.9914 | −1.9913 | 3.4177 | 3.4177 |
| (−0.068, 0.226, −0.197) | −1.9924 | −1.9923 | 3.4183 | 3.4183 |
| (0.171, 0.155, −0.002) | −1.9995 | −1.9999 | 3.4161 | 3.4161 |
| (0.14, 0.158, −0.007) | −2.0001 | −1.9999 | 3.4160 | 3.4160 |
| (0.15, 0.199, −0.063) | −1.9979 | −1.9989 | 3.4162 | 3.4163 |
| (0.099, 0.226, −0.03) | −1.9996 | −1.9981 | 3.4167 | 3.4167 |
| (0.171, 0.155, 0.331) | −1.9874 | −1.9874 | 3.4198 | 3.4197 |
| (0.14, 0.158, 0.326) | −1.9876 | −1.9876 | 3.4198 | 3.4198 |
| (0.15, 0.199, 0.27) | −1.9878 | −1.9875 | 3.4195 | 3.4194 |
| (0.099, 0.226, 0.303) | −1.9887 | −1.9890 | 3.4205 | 3.4205 |
| (0.338, 0.322, 0.331) | −1.9868 | −1.9868 | 3.4212 | 3.4212 |
| (0.307, 0.325, 0.326) | −1.9868 | −1.9867 | 3.4213 | 3.4213 |
| (0.317, 0.365, 0.27) | −1.9873 | −1.9872 | 3.4208 | 3.4208 |
| (0.265, 0.392, 0.303) | −1.9879 | −1.9878 | 3.4220 | 3.4219 |
| (0.338, 0.322, 0.498) | −1.9881 | −1.9881 | 3.4228 | 3.4229 |
| (0.307, 0.325, 0.493) | −1.9886 | −1.9887 | 3.4227 | 3.4227 |
| (0.317, 0.365, 0.437) | −1.9876 | −1.9876 | 3.4228 | 3.4229 |
| (0.265, 0.392, 0.47) | −1.9901 | −1.9906 | 3.4228 | 3.4228 |
| (−0.495, 0.488, 0.331) | −1.9871 | −1.9872 | 3.4218 | 3.4218 |
| (0.474, 0.491, 0.326) | −1.9868 | −1.9870 | 3.4221 | 3.4220 |
| (0.484, −0.468, 0.27) | −1.9877 | −1.9877 | 3.4213 | 3.4213 |
| (0.432, −0.441, 0.303) | −1.9875 | −1.9875 | 3.4226 | 3.4226 |
| (−0.495, 0.488, 0.498) | −1.9863 | −1.9862 | 3.4236 | 3.4236 |
| (0.474, 0.491, 0.493) | −1.9863 | −1.9862 | 3.4236 | 3.4236 |
| (0.484, −0.468, 0.437) | −1.9864 | −1.9864 | 3.4235 | 3.4235 |
| (0.432, −0.441, 0.47) | −1.9873 | −1.9872 | 3.4236 | 3.4235 |

Over all the bands, weighted by how near each level is to its edge, the root mean square miss is 0.5 meV. The series doesn't overshoot the calculated edges.

### Valleys and band edges

A valley is a minimum of a band's distance from the gap. Minima with a barrier of under 15 meV between them count as one valley, which is placed at a point of symmetry if it holds one, and its depth is that of its lowest point. These lie within 0.3 eV of their edge. Copies are those that symmetry makes, less any that are joined in that way, and more copies or bands hold more carriers at the same energy.

| Carriers | k | Depth (eV) | Copies | Bands |
| --- | --- | --- | --- | --- |
| holes | (0.5, 0.5, 0.5) | 0.000 | 1 | 1 |
| holes | (0, 0, 0.5) | 0.012 | 1 | 4 |
| holes | (0, 0, 0) | 0.053 | 1 | 1 |
| holes | (0, 0, 0) | 0.073 | 1 | 2 |
| holes | (0.333, −0.333, 0.333) | 0.155 | 2 | 1 |
| holes | (0.5, 0.5, 0) | 0.266 | 1 | 1 |
| holes | (0, 0.5, 0.5) | 0.294 | 1 | 1 |
| electrons | (0, 0, 0) | 0.000 | 1 | 1 |
| electrons | (0, 0, 0) | 0.026 | 1 | 3 |
| electrons | (0, 0, 0.5) | 0.045 | 1 | 3 |
| electrons | (0, 0.5, 0) | 0.070 | 1 | 1 |
| electrons | (0.5, 0.5, 0.5) | 0.083 | 1 | 1 |

The highest valence band is 0.01 eV wide among the calculated points, and the lowest conduction band 0.01 eV.

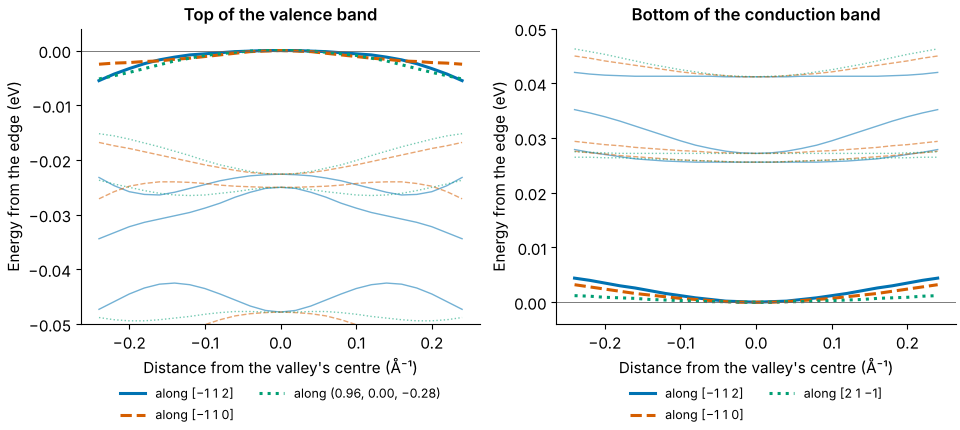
The interpolated bands of Na2Li2TiSiF12 (F2) near each edge, in r²SCAN, along the three principal axes of that side's conductivity. Thick lines are the band at the edge, and thin ones any of the next three that come into view. The two panels have their own scales.

The band at the holes' edge, in eV from that edge, through k = (0.5, 0.5, 0.5):

| Distance (Å⁻¹) | Along [−1 1 2] | Along [−1 1 0] | Along (0.96, 0.00, −0.28) |
| --- | --- | --- | --- |
| −0.24 | −0.0055 | −0.0025 | −0.0052 |
| −0.22 | −0.0043 | −0.0023 | −0.0046 |
| −0.20 | −0.0033 | −0.0022 | −0.0040 |
| −0.18 | −0.0024 | −0.0020 | −0.0033 |
| −0.16 | −0.0017 | −0.0019 | −0.0026 |
| −0.14 | −0.0012 | −0.0016 | −0.0019 |
| −0.12 | −0.0008 | −0.0014 | −0.0014 |
| −0.10 | −0.0006 | −0.0011 | −0.0009 |
| −0.08 | −0.0004 | −0.0008 | −0.0006 |
| −0.06 | −0.0002 | −0.0005 | −0.0003 |
| −0.04 | −0.0001 | −0.0002 | −0.0001 |
| −0.02 | 0.0000 | −0.0001 | 0.0000 |
| 0.00 | 0.0000 | 0.0000 | 0.0000 |
| 0.02 | 0.0000 | −0.0001 | 0.0000 |
| 0.04 | −0.0001 | −0.0002 | −0.0001 |
| 0.06 | −0.0002 | −0.0005 | −0.0003 |
| 0.08 | −0.0004 | −0.0008 | −0.0006 |
| 0.10 | −0.0006 | −0.0011 | −0.0009 |
| 0.12 | −0.0008 | −0.0014 | −0.0014 |
| 0.14 | −0.0012 | −0.0016 | −0.0019 |
| 0.16 | −0.0017 | −0.0019 | −0.0026 |
| 0.18 | −0.0024 | −0.0020 | −0.0033 |
| 0.20 | −0.0033 | −0.0022 | −0.0040 |
| 0.22 | −0.0043 | −0.0023 | −0.0046 |
| 0.24 | −0.0055 | −0.0025 | −0.0052 |

Its rise is its mean move away from the gap at ±0.04 Å⁻¹, and a parabola has m/mₑ = 3.81 eV Å² × k² over that rise. These masses are the fitted series' at this one point, and the next section's average over all the warm carriers.

| Along | Rise (meV) | Mass (mₑ) |
| --- | --- | --- |
| [−1 1 2] | 0.10 | flat |
| [−1 1 0] | 0.20 | flat |
| (0.96, 0.00, −0.28) | 0.10 | flat |

The band at the electrons' edge, in eV from that edge, through k = (0, 0, 0):

| Distance (Å⁻¹) | Along [−1 1 2] | Along [−1 1 0] | Along [2 1 −1] |
| --- | --- | --- | --- |
| −0.24 | 0.0044 | 0.0032 | 0.0012 |
| −0.22 | 0.0040 | 0.0028 | 0.0011 |
| −0.20 | 0.0035 | 0.0024 | 0.0009 |
| −0.18 | 0.0030 | 0.0020 | 0.0008 |
| −0.16 | 0.0026 | 0.0016 | 0.0007 |
| −0.14 | 0.0021 | 0.0013 | 0.0005 |
| −0.12 | 0.0016 | 0.0010 | 0.0004 |
| −0.10 | 0.0012 | 0.0007 | 0.0003 |
| −0.08 | 0.0008 | 0.0005 | 0.0002 |
| −0.06 | 0.0005 | 0.0003 | 0.0001 |
| −0.04 | 0.0002 | 0.0001 | 0.0001 |
| −0.02 | 0.0001 | 0.0000 | 0.0000 |
| 0.00 | 0.0000 | 0.0000 | 0.0000 |
| 0.02 | 0.0001 | 0.0000 | 0.0000 |
| 0.04 | 0.0002 | 0.0001 | 0.0001 |
| 0.06 | 0.0005 | 0.0003 | 0.0001 |
| 0.08 | 0.0008 | 0.0005 | 0.0002 |
| 0.10 | 0.0012 | 0.0007 | 0.0003 |
| 0.12 | 0.0016 | 0.0010 | 0.0004 |
| 0.14 | 0.0021 | 0.0013 | 0.0005 |
| 0.16 | 0.0026 | 0.0016 | 0.0007 |
| 0.18 | 0.0030 | 0.0020 | 0.0008 |
| 0.20 | 0.0035 | 0.0024 | 0.0009 |
| 0.22 | 0.0040 | 0.0028 | 0.0011 |
| 0.24 | 0.0044 | 0.0032 | 0.0012 |

Its rises and masses are found in the same way.

| Along | Rise (meV) | Mass (mₑ) |
| --- | --- | --- |
| [−1 1 2] | 0.20 | flat |
| [−1 1 0] | 0.10 | flat |
| [2 1 −1] | 0.10 | flat |

### Effective masses

The mass that counts for conduction averages over every valley and band that the carriers occupy. With one time τ between collisions, σ = ne²τ/m, so the calculated σ/τ and n give the tensor 1/m without any knowledge of τ.

For holes at 300 K, BoltzTraP2 returned these densities and conductivities, with σ/τ in 10¹⁶ S/(m s):

| Fermi level into the band (eV) | Holes per cm³ | xx | xy | xz | yy | yz | zz |
| --- | --- | --- | --- | --- | --- | --- | --- |
| −0.340 | 1.26×10¹⁶ | 0.0002 | 0.0000 | 0.0000 | 0.0002 | 0.0000 | 0.0002 |
| −0.320 | 2.72×10¹⁶ | 0.0003 | 0.0000 | 0.0001 | 0.0004 | 0.0000 | 0.0005 |
| −0.300 | 5.91×10¹⁶ | 0.0007 | 0.0000 | 0.0001 | 0.0008 | 0.0000 | 0.0011 |
| −0.280 | 1.28×10¹⁷ | 0.0016 | 0.0000 | 0.0003 | 0.0017 | 0.0000 | 0.0024 |
| −0.260 | 2.78×10¹⁷ | 0.0034 | 0.0000 | 0.0006 | 0.0037 | 0.0000 | 0.0053 |
| −0.240 | 6.02×10¹⁷ | 0.0074 | 0.0000 | 0.0013 | 0.0080 | 0.0000 | 0.0114 |
| −0.220 | 1.30×10¹⁸ | 0.0160 | 0.0000 | 0.0028 | 0.0173 | 0.0000 | 0.0248 |
| −0.200 | 2.83×10¹⁸ | 0.0347 | 0.0000 | 0.0061 | 0.0374 | 0.0000 | 0.0537 |
| −0.180 | 6.13×10¹⁸ | 0.0752 | 0.0000 | 0.0132 | 0.0810 | 0.0000 | 0.1163 |
| −0.160 | 1.33×10¹⁹ | 0.1628 | 0.0000 | 0.0285 | 0.1755 | 0.0000 | 0.2519 |
| −0.140 | 2.87×10¹⁹ | 0.3524 | 0.0000 | 0.0617 | 0.3800 | 0.0000 | 0.5448 |
| −0.120 | 6.21×10¹⁹ | 0.7614 | 0.0000 | 0.1331 | 0.8213 | 0.0000 | 1.1753 |

Between those rows, the 1.0×10¹⁷ holes per cm³ of a net doping of 10¹⁷ have this σ/τ, in the same unit:

```
    0.001227     0.000000     0.000215
    0.000000     0.001323     0.000000
    0.000215     0.000000     0.001899
```

Dividing by ne²/mₑ = 0.2818, also in that unit, gives 1/m in 1/mₑ:

```
    0.00435     0.00000     0.00076
    0.00000     0.00469     0.00000
    0.00076     0.00000     0.00674
```

Its principal masses are over 30 along [−1 1 2], over 30 along [−1 1 0] and over 30 along (0.96, 0.00, −0.28). The conductivity mass of grains side by side is their harmonic mean, 190 mₑ, which says only that the band is flat and its carriers are localised. The Fermi level lies 0.286 eV from the edge, inside the gap, where one parabolic band of free electrons would hold 3.87×10¹⁴ per cm³. The density-of-states mass is therefore (1.00×10¹⁷/3.87×10¹⁴)^(2/3) = 40.5 mₑ.

With four different tenths of the k-points left out of the fit, though never the two at the edges, the conductivity mass is 199.9, 197.8, 195.3 and 194.1. Its largest change, 9.9 mₑ, is taken as the error from the sampling.

For electrons at 300 K, BoltzTraP2 returned these densities and conductivities, with σ/τ in 10¹⁶ S/(m s):

| Fermi level into the band (eV) | Electrons per cm³ | xx | xy | xz | yy | yz | zz |
| --- | --- | --- | --- | --- | --- | --- | --- |
| −0.340 | 1.32×10¹⁶ | 0.0000 | 0.0000 | 0.0000 | 0.0000 | 0.0000 | 0.0000 |
| −0.320 | 2.86×10¹⁶ | 0.0000 | 0.0000 | 0.0000 | 0.0000 | 0.0000 | 0.0001 |
| −0.300 | 6.19×10¹⁶ | 0.0001 | 0.0000 | 0.0000 | 0.0001 | 0.0000 | 0.0002 |
| −0.280 | 1.34×10¹⁷ | 0.0001 | 0.0000 | 0.0001 | 0.0002 | 0.0000 | 0.0003 |
| −0.260 | 2.91×10¹⁷ | 0.0003 | 0.0000 | 0.0002 | 0.0004 | 0.0000 | 0.0007 |
| −0.240 | 6.30×10¹⁷ | 0.0007 | 0.0000 | 0.0004 | 0.0009 | 0.0000 | 0.0016 |
| −0.220 | 1.37×10¹⁸ | 0.0015 | 0.0000 | 0.0008 | 0.0020 | 0.0000 | 0.0034 |
| −0.200 | 2.96×10¹⁸ | 0.0033 | 0.0000 | 0.0018 | 0.0044 | 0.0000 | 0.0075 |
| −0.180 | 6.42×10¹⁸ | 0.0071 | 0.0000 | 0.0039 | 0.0096 | 0.0000 | 0.0162 |
| −0.160 | 1.39×10¹⁹ | 0.0154 | 0.0000 | 0.0085 | 0.0208 | 0.0000 | 0.0350 |
| −0.140 | 3.01×10¹⁹ | 0.0334 | 0.0000 | 0.0183 | 0.0450 | 0.0000 | 0.0756 |
| −0.120 | 6.51×10¹⁹ | 0.0723 | 0.0000 | 0.0395 | 0.0972 | 0.0000 | 0.1631 |

Between those rows, the 1.0×10¹⁷ electrons per cm³ of a net doping of 10¹⁷ have this σ/τ, in the same unit:

```
    0.000111     0.000000     0.000061
    0.000000     0.000150     0.000000
    0.000061     0.000000     0.000252
```

Dividing by ne²/mₑ = 0.2818, also in that unit, gives 1/m in 1/mₑ:

```
    0.00039     0.00000     0.00022
    0.00000     0.00053     0.00000
    0.00022     0.00000     0.00089
```

Its principal masses are over 30 along [−1 1 2], over 30 along [−1 1 0] and over 30 along [2 1 −1]. The conductivity mass of grains side by side is their harmonic mean, 1650 mₑ, which says only that the band is flat and its carriers are localised. The Fermi level lies 0.288 eV from the edge, inside the gap, where one parabolic band of free electrons would hold 3.70×10¹⁴ per cm³. The density-of-states mass is therefore (1.00×10¹⁷/3.70×10¹⁴)^(2/3) = 41.8 mₑ.

With four different tenths of the k-points left out of the fit, though never the two at the edges, the conductivity mass is 1653, 1653, 1657 and 1662. Its largest change, 12 mₑ, is taken as the error from the sampling. BoltzTraP2's four fits and sums, for both carriers, took 27 s on 4 CPUs (AMD EPYC).

Hotter carriers reach further from the edge, where a band is no longer a parabola and other valleys begin:

| Carriers | T (K) | Lightest | Middle | Heaviest | Conductivity mass | Density-of-states mass |
| --- | --- | --- | --- | --- | --- | --- |
| holes | 300 | over 30 | over 30 | over 30 | over 30 | over 30 |
| holes | 600 | over 30 | over 30 | over 30 | over 30 | 29.2 |
| holes | 900 | over 30 | over 30 | over 30 | over 30 | 23.3 |
| electrons | 300 | over 30 | over 30 | over 30 | over 30 | over 30 |
| electrons | 600 | over 30 | over 30 | over 30 | over 30 | over 30 |
| electrons | 900 | over 30 | over 30 | over 30 | over 30 | 25.1 |

### The undoped crystal

A band holds carriers as N = 2(m kT/2πħ²)^(3/2) levels at its edge would, with m the density-of-states mass above. Heat then excites nᵢ = √(N_c N_v) exp(−E_g/2kT) of each kind. The gap is 5.402 + 5.705 = 11.107 eV, with the correction from the dielectric-dependent hybrid of r²SCAN, and is kept at its value for atoms at rest. Hybrids differ in how much exact exchange they mix in, and so in the gap. In the calculation of this polymorph's optics, HSE06 widens it by 7.147 − 5.405 = 1.742 eV. That would multiply nᵢ at 300 K by exp((5.705 − 1.742) eV/2kT), which is about 1.9×10³³, and shows how uncertain nᵢ is.

| T (K) | N_c (per cm³) | N_v (per cm³) | E_g/2kT | nᵢ (per cm³) | Fermi level above the valence top (eV) |
| --- | --- | --- | --- | --- | --- |
| 300 | 6.78×10²¹ | 6.48×10²¹ | 214.81 | 3.38×10⁻⁷² | 5.553 |
| 600 | 1.27×10²² | 1.12×10²² | 107.41 | 2.69×10⁻²⁵ | 5.550 |
| 900 | 1.64×10²² | 1.47×10²² | 71.60 | 1.24×10⁻⁹ | 5.549 |

### Limits

A mass's error bar is its largest change when a tenth of the k-points is left out of the fit. That covers the sampling alone, and not the functional or the model. No Boltzmann mobility is given for holes. The holes' conductivity mass is over 3 electron masses, so they would go only about an atomic spacing between collisions, and band transport doesn't describe them. No Boltzmann mobility is given for electrons. The electrons' conductivity mass is over 3 electron masses, so they would go only about an atomic spacing between collisions, and band transport doesn't describe them. Whether the crystal can be doped is a question for its defects.

## Thermoelectric transport in Na2Li2TiSiF12 (F2)

The bands are VASP's, in r²SCAN, with a Hubbard U where the polymorph has one.

The values are those of one ordering, S19, which stands for 98% of the polymorph at 300 K. The other orderings are left out, and so is the scattering by disorder. The bands, and any rates of scattering, are those of the calculation of the carriers.

### From the bands alone

The Seebeck coefficient S is the mean entropy that a carrier takes with it, over its charge. It depends on how the time between collisions changes with energy, and not on its size, so with few carriers, all of one kind, the bands nearly settle it. Rigid bands are filled to each doping. Two simple models show how much it hangs on the scattering: one time for all carriers, and a rate in proportion to the density of states, as sound waves give. σ/τ is the conductivity for each second of that one time. A mean S is tr(σS)/tr σ, in which each direction counts by its conductivity, so off-diagonal terms can put it outside the three entries shown. The second model's rate can turn the sign of S, which is that model's doing and no prediction. Where heat excites about as many carriers as the doping gives, electrons and holes cancel in S, which then hangs on the gap and on the ratio of their times.

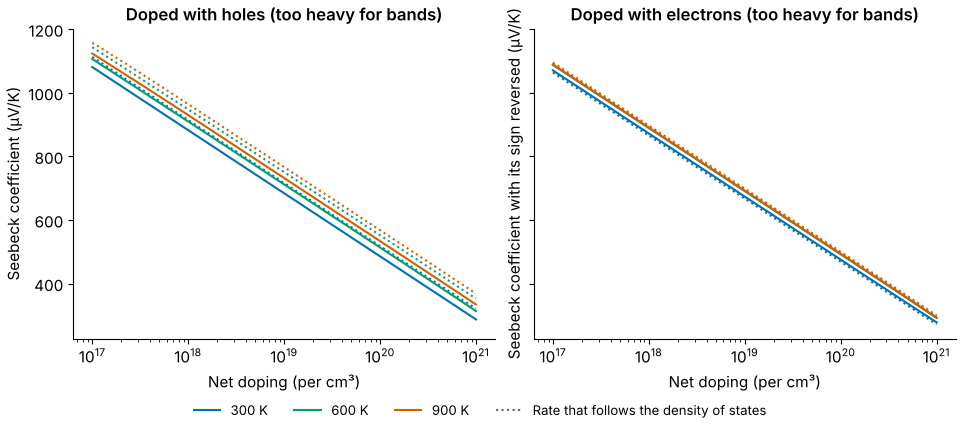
The Seebeck coefficient of Na2Li2TiSiF12 (F2) from its bands alone, for grains side by side. Solid lines give every carrier the same time between collisions, and dotted ones a rate of scattering in proportion to the density of states. Where the carriers are too heavy for bands, the values are only formal.

With holes, which are too heavy for band transport, so that these are formal values, BoltzTraP2's sums give the following, with S in μV/K:

| T (K) | Net doping per cm³ | Fermi level into the band (eV) | S xx | S yy | S zz | Mean S | Mean S in the second model | σ/τ (S/(m s)) |
| --- | --- | --- | --- | --- | --- | --- | --- | --- |
| 300 | 10¹⁷ | −0.286 | +1106 | +1114 | +1042 | +1081 | +1113 | 1.48×10¹³ |
| 300 | 3×10¹⁷ | −0.258 | +1011 | +1019 | +947 | +986 | +1018 | 4.45×10¹³ |
| 300 | 10¹⁸ | −0.227 | +907 | +915 | +843 | +883 | +915 | 1.48×10¹⁴ |
| 300 | 3×10¹⁸ | −0.198 | +813 | +821 | +749 | +788 | +820 | 4.45×10¹⁴ |
| 300 | 10¹⁹ | −0.167 | +709 | +717 | +645 | +684 | +716 | 1.48×10¹⁵ |
| 300 | 3×10¹⁹ | −0.139 | +614 | +622 | +550 | +589 | +622 | 4.44×10¹⁵ |
| 300 | 10²⁰ | −0.108 | +511 | +519 | +446 | +486 | +518 | 1.48×10¹⁶ |
| 300 | 3×10²⁰ | −0.079 | +416 | +424 | +351 | +391 | +424 | 4.41×10¹⁶ |
| 300 | 10²¹ | −0.046 | +312 | +321 | +246 | +287 | +321 | 1.44×10¹⁷ |
| 600 | 10¹⁷ | −0.601 | +1122 | +1127 | +1064 | +1106 | +1144 | 1.11×10¹³ |
| 600 | 3×10¹⁷ | −0.544 | +1029 | +1033 | +970 | +1013 | +1050 | 3.33×10¹³ |
| 600 | 10¹⁸ | −0.482 | +926 | +930 | +867 | +910 | +948 | 1.11×10¹⁴ |
| 600 | 3×10¹⁸ | −0.425 | +832 | +836 | +772 | +815 | +854 | 3.33×10¹⁴ |
| 600 | 10¹⁹ | −0.363 | +728 | +732 | +669 | +712 | +751 | 1.11×10¹⁵ |
| 600 | 3×10¹⁹ | −0.306 | +634 | +638 | +574 | +617 | +656 | 3.33×10¹⁵ |
| 600 | 10²⁰ | −0.244 | +530 | +534 | +470 | +513 | +552 | 1.11×10¹⁶ |
| 600 | 3×10²⁰ | −0.186 | +435 | +439 | +375 | +418 | +457 | 3.32×10¹⁶ |
| 600 | 10²¹ | −0.122 | +330 | +334 | +270 | +314 | +353 | 1.09×10¹⁷ |
| 900 | 10¹⁷ | −0.923 | +1138 | +1135 | +1085 | +1123 | +1157 | 9.07×10¹² |
| 900 | 3×10¹⁷ | −0.838 | +1047 | +1044 | +993 | +1032 | +1067 | 2.74×10¹³ |
| 900 | 10¹⁸ | −0.744 | +945 | +941 | +891 | +930 | +964 | 9.15×10¹³ |
| 900 | 3×10¹⁸ | −0.659 | +851 | +847 | +797 | +836 | +870 | 2.75×10¹⁴ |
| 900 | 10¹⁹ | −0.566 | +747 | +743 | +694 | +732 | +766 | 9.15×10¹⁴ |
| 900 | 3×10¹⁹ | −0.480 | +652 | +649 | +599 | +637 | +672 | 2.74×10¹⁵ |
| 900 | 10²⁰ | −0.387 | +549 | +545 | +495 | +534 | +568 | 9.14×10¹⁵ |
| 900 | 3×10²⁰ | −0.301 | +454 | +450 | +401 | +439 | +473 | 2.73×10¹⁶ |
| 900 | 10²¹ | −0.205 | +349 | +345 | +296 | +334 | +368 | 9.01×10¹⁶ |

With four different tenths of the k-points left out of the fit, the mean S at 300 K and 10¹⁹ holes per cm³ is +685.8, +685.4, +684.6 and +684.1.

With electrons, which are too heavy for band transport, so that these are formal values, BoltzTraP2's sums give the following, with S in μV/K:

| T (K) | Net doping per cm³ | Fermi level into the band (eV) | S xx | S yy | S zz | Mean S | Mean S in the second model | σ/τ (S/(m s)) |
| --- | --- | --- | --- | --- | --- | --- | --- | --- |
| 300 | 10¹⁷ | −0.288 | −1131 | −1087 | −1041 | −1070 | −1064 | 1.71×10¹² |
| 300 | 3×10¹⁷ | −0.259 | −1036 | −992 | −946 | −976 | −969 | 5.12×10¹² |
| 300 | 10¹⁸ | −0.228 | −932 | −888 | −843 | −872 | −865 | 1.71×10¹³ |
| 300 | 3×10¹⁸ | −0.200 | −838 | −794 | −748 | −777 | −771 | 5.12×10¹³ |
| 300 | 10¹⁹ | −0.169 | −734 | −690 | −644 | −674 | −667 | 1.71×10¹⁴ |
| 300 | 3×10¹⁹ | −0.140 | −639 | −595 | −549 | −579 | −572 | 5.12×10¹⁴ |
| 300 | 10²⁰ | −0.109 | −536 | −492 | −446 | −475 | −469 | 1.70×10¹⁵ |
| 300 | 3×10²⁰ | −0.080 | −441 | −397 | −351 | −381 | −374 | 5.05×10¹⁵ |
| 300 | 10²¹ | −0.048 | −336 | −295 | −246 | −278 | −272 | 1.63×10¹⁶ |
| 600 | 10¹⁷ | −0.608 | −1112 | −1098 | −1065 | −1088 | −1091 | 9.77×10¹¹ |
| 600 | 3×10¹⁷ | −0.551 | −1017 | −1003 | −971 | −993 | −996 | 2.93×10¹² |
| 600 | 10¹⁸ | −0.489 | −914 | −899 | −867 | −889 | −892 | 9.77×10¹² |
| 600 | 3×10¹⁸ | −0.432 | −819 | −805 | −772 | −795 | −798 | 2.93×10¹³ |
| 600 | 10¹⁹ | −0.369 | −715 | −701 | −668 | −691 | −694 | 9.77×10¹³ |
| 600 | 3×10¹⁹ | −0.313 | −620 | −606 | −574 | −596 | −599 | 2.93×10¹⁴ |
| 600 | 10²⁰ | −0.250 | −516 | −502 | −470 | −492 | −495 | 9.74×10¹⁴ |
| 600 | 3×10²⁰ | −0.193 | −421 | −407 | −375 | −397 | −400 | 2.90×10¹⁵ |
| 600 | 10²¹ | −0.129 | −315 | −302 | −269 | −292 | −295 | 9.47×10¹⁵ |
| 900 | 10¹⁷ | −0.931 | −1103 | −1095 | −1073 | −1089 | −1095 | 6.83×10¹¹ |
| 900 | 3×10¹⁷ | −0.846 | −1008 | −1001 | −978 | −994 | −1001 | 2.05×10¹² |
| 900 | 10¹⁸ | −0.753 | −905 | −897 | −874 | −890 | −897 | 6.83×10¹² |
| 900 | 3×10¹⁸ | −0.667 | −810 | −802 | −779 | −796 | −802 | 2.05×10¹³ |
| 900 | 10¹⁹ | −0.574 | −706 | −698 | −676 | −692 | −699 | 6.82×10¹³ |
| 900 | 3×10¹⁹ | −0.489 | −611 | −604 | −581 | −597 | −604 | 2.05×10¹⁴ |
| 900 | 10²⁰ | −0.395 | −507 | −500 | −477 | −493 | −500 | 6.80×10¹⁴ |
| 900 | 3×10²⁰ | −0.309 | −412 | −405 | −382 | −398 | −405 | 2.03×10¹⁵ |
| 900 | 10²¹ | −0.214 | −306 | −299 | −276 | −292 | −300 | 6.62×10¹⁵ |

With four different tenths of the k-points left out of the fit, the mean S at 300 K and 10¹⁹ electrons per cm³ is −673.6, −673.7, −673.6 and −673.3.

### Limits

The error bar on a Seebeck coefficient from the bands alone is its largest change when a tenth of the k-points is left out of the fit. That covers the sampling alone, and not the functional or the model. No power factor is given for holes. The holes' conductivity mass is over 3 electron masses, so they would go only about an atomic spacing between collisions, and band transport doesn't describe them. No power factor is given for electrons. The electrons' conductivity mass is over 3 electron masses, so they would go only about an atomic spacing between collisions, and band transport doesn't describe them. The holes are so heavy that they may hop, and the Seebeck coefficient of a band then doesn't apply. The electrons are so heavy that they may hop, and the Seebeck coefficient of a band then doesn't apply. The bands are taken as rigid, and as they are at 0 K. Whether the crystal can be doped so far, or survives these temperatures, isn't decided here.
